# Simulated properties of Tl2GaRhF6, polymorph S2

The nominal charges in Tl2GaRhF6 are Tl +1, Ga +1, Rh +3 and F -1. A structure search gave the polymorphs and their orderings their names. “The learned potential” is the interatomic potential of that search. Our DFT code, like VASP, is a plane-wave DFT code. r²SCAN+EpsX is a hybrid whose share of exact exchange is set by the crystal's calculated ε∞. These logs supplement a report on the compound, whose other calculations supply the inputs that aren't derived here.

S2, an ordered state, as relaxed in r²SCAN+rVV10 with no U, in fractional coordinates:
P1; a 5.542, b 8.605, c 13.084, α 90.0, β 90.0, γ 87.3
Tl 0.171 0.830 0.565
Tl 0.766 0.045 0.401
Tl 0.283 0.221 0.543
Tl 0.382 0.506 0.241
Tl 0.172 0.830 0.917
Tl 0.282 0.222 0.938
Tl 0.766 0.045 0.080
Tl 0.169 0.475 0.741
Ga 0.769 0.496 0.993
Ga 0.676 0.969 0.741
Ga 0.769 0.495 0.489
Ga 0.295 0.996 0.241
Rh 0.782 0.654 0.241
Rh 0.967 0.384 0.241
Rh 0.576 0.601 0.741
Rh 0.779 0.331 0.741
F 0.783 0.667 0.398
F 0.963 0.367 0.084
F 0.878 0.775 0.741
F 0.478 0.164 0.741
F 0.783 0.668 0.084
F 0.964 0.367 0.397
F 0.398 0.843 0.741
F 0.954 0.087 0.742
F 0.496 0.420 0.052
F 0.056 0.546 0.552
F 0.654 0.966 0.883
F 0.655 0.967 0.599
F 0.579 0.615 0.897
F 0.496 0.420 0.429
F 0.598 0.886 0.241
F 0.011 0.125 0.241
F 0.579 0.615 0.584
F 0.765 0.320 0.898
F 0.114 0.812 0.241
F 0.487 0.176 0.241
F 0.765 0.319 0.584
F 0.056 0.546 0.930
F 0.292 0.999 0.386
F 0.292 0.999 0.096
Tl has 4 to 8 F at 2.56–3.11 Å (uncounted ones from 3.08); Ga has 6 F at 1.85–1.97 Å; Rh has 3 or 4 F at 2.05–2.34 Å; Tl–Rh contacts of 2.54–2.61 Å; Rh–Rh contacts of 2.49–2.54 Å.
By those neighbours, the Tl polyhedra share corners, edges and faces with one another and form a three-dimensional network; no two Ga share an anion; no two Rh share an anion. All the bonds between cations and anions together form a three-dimensional network.

A calculation below may use another cell or other axes, or relax the structure again.

## Magnetism of Tl2GaRhF6, polymorph S2

These runs look for the magnetic ground state. They fix a Hubbard U, try several fillings of the open shells, and go on to compare spin orders where there are any to compare.

Starting structure, polymorph S2, as r²SCAN+rVV10 relaxed it
atoms  volume (Å³ an atom)
40     15.581

Our DFT code, linear response in r²SCAN+U, polymorph S2, in a first state, with U in = Rh 4.0 eV, cell repeated 2×1×1
Crystal: 80 atoms, lattice volume = 1246.507 Å³
Rh (atom 28 and its equivalents): n₀ = 7.7237, χ₀ = -0.2440 eV⁻¹, χ = -0.1292 eV⁻¹, U = 3.448 eV
Rh (atom 29 and its equivalents): n₀ = 7.9021, χ₀ = -0.1915 eV⁻¹, χ = -0.1059 eV⁻¹, U = 4.028 eV
Rh (atom 30 and its equivalents): n₀ = 7.7408, χ₀ = -0.2560 eV⁻¹, χ = -0.1334 eV⁻¹, U = 3.415 eV
Rh (atom 31 and its equivalents): n₀ = 7.8279, χ₀ = -0.2164 eV⁻¹, χ = -0.1127 eV⁻¹, U = 4.083 eV

Our DFT code, linear response in r²SCAN+U, polymorph S2, in the lowest state of the search below, with U in = Rh 3.74 eV, cell repeated 2×1×1
Crystal: 80 atoms, lattice volume = 1246.507 Å³
Rh (atom 28 and its equivalents): n₀ = 7.7900, χ₀ = -0.2843 eV⁻¹, χ = -0.1265 eV⁻¹, U = 4.162 eV
Rh (atom 29 and its equivalents): n₀ = 8.0791, χ₀ = -0.3156 eV⁻¹, χ = -0.1272 eV⁻¹, U = 4.498 eV
Rh (atom 30 and its equivalents): n₀ = 7.9315, χ₀ = -0.3902 eV⁻¹, χ = -0.1484 eV⁻¹, U = 4.026 eV
Rh (atom 31 and its equivalents): n₀ = 7.8995, χ₀ = -0.3964 eV⁻¹, χ = -0.1512 eV⁻¹, U = 3.938 eV

U by element, polymorph S2. The U used comes from the state before the last search, as the mean over that element's sites, and the last column is how far it moves when recalculated in that search's lowest state
element  U used (eV)  from             change (eV)
Rh       3.74         linear response  0.42

Occupation-matrix control in r²SCAN+U, polymorph S2, Rh with 7 electrons on three of the cell's four Rh ions, over which the whole cell's energy is shared, while the others start as they last ended: 12 of 12 starts converged (the shell has 10 high-spin fillings), and the lowest 10 are listed
start                            above lowest (eV an ion)  gap (eV)  moments (μB)
↑ z2 xz yz xy, ↓ xz yz xy        0.0000                    1.24      Rh |m| 0.02 to 1.25
↑ xz yz x2-y2 xy, ↓ xz yz xy     0.1357                    0.00      Rh |m| 0.30 to 1.25
↑ z2 xz yz x2-y2 xy, ↓ z2 xy     0.3661                    1.49      Rh |m| 1.42 to 1.71
↑ z2 xz yz x2-y2 xy, ↓ z2 x2-y2  0.3770                    1.42      Rh |m| 1.42 to 1.71
↑ z2 xz yz x2-y2 xy, ↓ yz x2-y2  0.3771                    1.42      Rh |m| 1.42 to 1.71
↑ z2 xz yz x2-y2 xy, ↓ x2-y2 xy  0.4256                    1.57      Rh |m| 1.42 to 1.71
↑ z2 xz yz x2-y2 xy, ↓ yz xy     0.4380                    1.60      Rh |m| 1.42 to 1.71
↑ z2 xz yz x2-y2 xy, ↓ z2 yz     0.4380                    1.61      Rh |m| 1.42 to 1.71
↑ z2 xz yz x2-y2 xy, ↓ xz xy     0.5321                    1.28      Rh |m| 1.37 to 1.74
↑ z2 xz yz x2-y2 xy, ↓ z2 xz     0.5321                    1.28      Rh |m| 1.37 to 1.74

Occupation-matrix control in r²SCAN+U, polymorph S2, Rh with 6 electrons on one of the cell's four Rh ions, over which the whole cell's energy is shared, while the others start as they last ended: 9 of 9 starts converged (the shell has 5 high-spin fillings), and the lowest 9 are listed
start                         above lowest (eV an ion)  gap (eV)  moments (μB)
↑ z2 xz yz xy, ↓ xz yz        0.0000                    1.41      Rh |m| 0.08 to 1.68
↑ xz yz xy, ↓ xz yz xy        0.0000                    1.41      Rh |m| 0.08 to 1.68
↑ z2 yz xy, ↓ z2 yz xy        0.0000                    1.41      Rh |m| 0.08 to 1.68
↑ z2 xz yz xy, ↓ yz xy        0.0003                    1.40      Rh |m| 0.08 to 1.68
↑ z2 xz yz x2-y2 xy, ↓ yz     0.1971                    1.42      Rh |m| 1.42 to 1.71
↑ z2 xz yz x2-y2 xy, ↓ xy     0.1972                    1.42      Rh |m| 1.42 to 1.71
↑ z2 xz yz x2-y2 xy, ↓ z2     0.3940                    1.46      Rh |m| 1.45 to 1.68
↑ z2 xz yz x2-y2 xy, ↓ x2-y2  0.3940                    1.45      Rh |m| 1.45 to 1.68
↑ z2 xz yz x2-y2 xy, ↓ xz     0.3943                    1.46      Rh |m| 1.45 to 1.68

Our DFT code, U-ramping in r²SCAN+U, polymorph S2 (some columns)
ramp step   1: up U = 0.0000 eV  F+E_penalty+E_count = -151939.21973568 eV  (n_scf = 36, accepted)
ramp step   2: up U = 0.2500 eV  F+E_penalty+E_count = -151938.69814724 eV  (n_scf = 11, accepted)
ramp step   3: up U = 0.5000 eV  F+E_penalty+E_count = -151938.17992405 eV  (n_scf = 11, accepted)
ramp step   4: up U = 1.0000 eV  F+E_penalty+E_count = -151937.15355970 eV  (n_scf = 12, accepted)
ramp step   5: up U = 1.5000 eV  F+E_penalty+E_count = -151936.14073937 eV  (n_scf = 12, accepted)
ramp step   6: up U = 2.2500 eV  F+E_penalty+E_count = -151934.64755828 eV  (n_scf = 12, accepted)
ramp step   7: up U = 3.0000 eV  F+E_penalty+E_count = -151933.18715958 eV  (n_scf = 16, accepted)
ramp step   8: up U = 3.7400 eV  F+E_penalty+E_count = -151931.78084878 eV  (n_scf = 16, accepted)

The routes to the ground state at that U, polymorph S2. Each is named for its start, which the run is free to leave. The fillings tried have the nominal charge's count of electrons, or one within an electron of it. Where none of them beat the state that the search began with, an element's lowest filling is that state's
route                          E (eV)         gap (eV)  moments (μB)
lowest of all                  -151932.43389  1.923     Rh -0.96,+0.97,-0.93,+0.92
each element's lowest filling  -151931.99961  1.783     Rh +0.01,-0.03,-0.02,+0.03
Our code's search              -151932.43389  1.923     Rh -0.96,+0.97,-0.93,+0.92
U-ramping                      -151931.78085  1.452     Rh +0.00,-0.00,+0.00,-0.00

Unlike fillings after relaxation of the cell and atoms in r²SCAN+U+D4, polymorph S2. The spin orders are calculated on filling 1
state      atoms  volume (Å³ an atom)  space group  E (eV)         gap (eV)  moments (μB)
filling 1  40     16.514               P1           -151935.97833  1.281     Rh +0.14,+1.39,+0.48,+1.31
filling 2  40     16.515               P1           -151935.53596  0.0       Rh +0.14,+1.41,+0.59,+0.53
filling 3  40     16.622               Pm           -151935.5743   1.467     Rh +1.60,+0.02,+1.53,+1.94

The same in HSE06+D4, polymorph S2
state      E (eV)         gap (eV)  moments (μB)
filling 1  -151747.44949  1.345     Rh +0.51,+1.13,+0.61,+1.10
filling 3  -151747.22668  0.921     Rh +1.38,+0.27,+1.64,+1.88
filling 2  -151747.4933   0.0       Rh +0.45,+1.20,+0.43,+0.42

The primitive cell to which the supercells and wavevectors below refer, and its spins, polymorph S2
a =   5.5400   0.2989  -0.0165  (Å; length 5.548)
b =   0.8602   8.9426  -0.1567  (Å; length 8.985)
c =  -0.0384  -0.2350  13.4073  (Å; length 13.409)
element  fractional position   moment (μB)
Rh       0.0316 0.6449 0.2424  +1.39
Rh       0.3640 0.3764 0.7343  +0.48
Rh       0.2542 0.6661 0.7454  +1.31
smaller moments, which no order below turns over: Rh +0.14
The search's lowest state had opposed moments. At least one of them, on Rh, is too small in this relaxed state to count among these spins, so every order below may lie above a state that keeps it.

The order that is called the lowest from here on, polymorph S2
udu (sizes changed) in 100/010/001

Heisenberg fit, E = −Σ J s·s′ over pairs of unit spins within 7.0 Å, polymorph S2: 4 orders, rms energy 71.882 meV, rms miss of an order that is left out 0.023 meV
pair   distance (Å)  pairs a cell  J (meV)         error (meV)
Rh–Rh  2.58–2.58     1             not determined
Rh–Rh  5.55–5.55     3             not determined
Rh–Rh  5.92–5.92     1             not determined
Rh–Rh  6.32–6.32     1             not determined
Rh–Rh  6.51–6.51     1             41.649          0.030
Rh–Rh  6.80–6.80     1             -0.119          0.030
Rh–Rh  6.85–6.85     1             -0.103          0.030

Our DFT code, HSE06, polymorph S2, the lowest order, run in supercell 100/010/001
Crystal: 40 atoms, lattice volume = 660.572 Å³
Magnetization: 2.0000 μB (197.0000 up, 195.0000 down)
Absolute magnetization: 5.2208 μB (∫|ρ↑−ρ↓|, with the PAW one-centre terms)
E sigma→0 (E₀):  -151739.243954 eV

Our DFT code, HSE06, polymorph S2, a rival (udd in 100/010/001), run in supercell 100/010/001
Crystal: 40 atoms, lattice volume = 660.572 Å³
Magnetization: 0.0000 μB (196.0000 up, 196.0000 down)
Absolute magnetization: 5.0358 μB (∫|ρ↑−ρ↓|, with the PAW one-centre terms)
E sigma→0 (E₀):  -151739.388157 eV

That rival above the lowest order, polymorph S2. It is the closest among the orders that fit one supercell with the lowest, kept their moments before the hybrid and differ from it in the fitted pairs' alignments. The hybrid's difference is rounded to a hundredth of a meV
functional  meV a primitive cell
r²SCAN+U    227.682
HSE06       -144.200
other orders that lie below that rival in r²SCAN+U and weren't run in HSE06: 10, the nearest within 0.087 meV of the lowest
the r²SCAN+U row takes each order's height over its own supercell's parallel start, and one of those runs lost a spin or changed its size, so that row doesn't compare spin orders alone

No Monte Carlo for polymorph S2, as the fit doesn't determine the couplings: the nearest pair's is undetermined, or its error is over half of the largest
range of the orders' energies, a spin, over k_B (K): 323

The lowest order after its own relaxation in r²SCAN+U+D4, polymorph S2
state         atoms  volume (Å³ an atom)  space group  E (eV)         gap (eV)  moments (μB)
lowest order  40     16.777               P1           -151936.39609  1.704     Rh +0.14,+1.39,-1.28,+1.29



Our DFT code, the lowest of the runs with spin–orbit coupling, polymorph S2. Fully relativistic potentials give this energy a zero of its own.
r²SCAN+U gives a shell that isn't half full too little orbital moment, in an f shell by several times, so its orbital and total moments here are unreliable
Magnetization: |M| = 1.9972 μB,  M = (-0.4947, +1.7021, -0.9203) μB
E sigma→0 (E₀):  -151630.196320 eV
--- Hubbard shell moments (per corrected site; Tr N in electrons; μ in μ_B) ---
  shell 0 (Rh): Tr N=7.9549  μ_S=(-0.0407, +0.1379, -0.0794)  μ_L=(-0.1027, +0.0910, -0.0289)  μ=(-0.1434, +0.2289, -0.1083)
  shell 1 (Rh): Tr N=7.9300  μ_S=(-0.4168, +1.4593, -0.7814)  μ_L=(-0.0349, +0.1762, -0.0886)  μ=(-0.4517, +1.6355, -0.8699)
  shell 2 (Rh): Tr N=7.9404  μ_S=(+0.3829, -1.3524, +0.7224)  μ_L=(+0.0534, -0.1577, +0.0974)  μ=(+0.4363, -1.5101, +0.8198)
  shell 3 (Rh): Tr N=7.9270  μ_S=(-0.3823, +1.3560, -0.7255)  μ_L=(-0.0535, +0.1637, -0.1053)  μ=(-0.4358, +1.5197, -0.8308)

Our DFT code, high-frequency dielectric tensor by linear response in HSE06, polymorph S2, and the hybrid's share of exact exchange
  6.826    0.268    0.004
  0.268    3.408   -0.004
  0.004   -0.004    3.018
3 / trace = 3 / 13.252 = 0.226
Our DFT code warned that the k-mesh looks too coarse for this response.

### Limits

An order is the lowest only among the collinear ones that were tried, and on the one state of the open shells that they started from. Any temperature is for classical spins with fitted couplings. For an open f shell that isn't half filled, those leave out the shell's large anisotropy, and the temperature is no prediction.

## Charges and bonding of Tl2GaRhF6 in polymorph S2

It is one ordered structure, in space group P1.

Bader's analysis divides space at the surfaces across which the electron density has no gradient, so that each nucleus has a basin. The basins were found in the density of all electrons, rebuilt from the projector-augmented waves, with the weights of Yu and Trinkle in critic2. The smooth valence density was then added up in them, since a grid can't resolve the cusps at the nuclei.

The cell has 40 atoms, and these vectors in Å, which fix the axes x, y and z and all fractional coordinates: a₁ = (5.5420, 0.0029, -0.0002); a₂ = (0.4016, 8.5954, -0.0012); a₃ = (-0.0002, 0.0000, 13.0841). The density is that of r²SCAN+rVV10 in VASP at 600 eV, on a 3×2×2 mesh of k-points, and is tabulated on a grid of 96×144×240 points.

```
       N       E                     dE             d eps       ncg     rms          rms(c)
DAV:   1    -0.708462614423E+03   -0.70846E+03   -0.88851E+00  5456   0.219E+01    0.560E+00
DAV:   2    -0.708423648037E+03    0.38966E-01   -0.37426E+00  5328   0.158E+01    0.583E+00
DAV:   3    -0.708155509962E+03    0.26814E+00   -0.13021E+00  6176   0.632E+00    0.296E+00
DAV:   4    -0.708125002563E+03    0.30507E-01   -0.19316E-01  7088   0.240E+00    0.232E+00
DAV:   5    -0.708126538543E+03   -0.15360E-02   -0.40170E-02  7328   0.809E-01    0.220E+00
DAV:   6    -0.708123855004E+03    0.26835E-02   -0.12921E-02  7048   0.641E-01    0.146E+00
DAV:   7    -0.708119976049E+03    0.38790E-02   -0.25535E-02  6496   0.121E+00    0.646E-01
DAV:   8    -0.708116996007E+03    0.29800E-02   -0.19317E-02  6696   0.776E-01    0.251E-01
DAV:   9    -0.708117458828E+03   -0.46282E-03   -0.26647E-03  6944   0.251E-01    0.204E-01
DAV:  10    -0.708117414050E+03    0.44778E-04   -0.62571E-04  6120   0.925E-02    0.184E-01
DAV:  11    -0.708117069280E+03    0.34477E-03   -0.22868E-04  5288   0.840E-02    0.588E-02
DAV:  12    -0.708116985654E+03    0.83626E-04   -0.10621E-04  5008   0.485E-02    0.309E-02
DAV:  13    -0.708116935147E+03    0.50507E-04   -0.28678E-05  3432   0.262E-02    0.178E-02
DAV:  14    -0.708116914520E+03    0.20627E-04   -0.97611E-06  3064   0.174E-02    0.668E-03
DAV:  15    -0.708116913570E+03    0.94975E-06   -0.44570E-06  2880   0.146E-02
   1 F= -.70811691E+03 E0= -.70811691E+03  d E =-.491835E-63
```

This is critic2's table, with the atoms in order of atomic number. Volumes are in bohr³, each of 0.14818 Å³. The last column has the valence electrons in each basin, and the columns cp, ncp and mult, which label the sites, aren't used. Nor are Pop and Lap, the sums of the whole density and its Laplacian, which the cusps spoil.

```
* Integrated atomic properties
# Integrable properties 1 to 4
# Id   cp   ncp   Name  Z   mult     Volume            Pop             Lap          electrons
  1    1    1      F    9   --   1.01254647E+02  9.72293221E+00 -2.90439899E-01  7.72285158E+00
  2    2    2      F    9   --   8.40301004E+01  9.70982361E+00 -4.38472768E-01  7.73306250E+00
  3    3    3      F    9   --   8.65229379E+01  9.74793909E+00 -4.24383399E-02  7.76876520E+00
  4    4    4      F    9   --   8.52455062E+01  9.76319928E+00  1.42984519E-02  7.76716874E+00
  5    5    5      F    9   --   1.01247542E+02  9.78650246E+00 -1.67275359E+00  7.72315474E+00
  6    6    6      F    9   --   8.40899620E+01  9.70803544E+00 -2.43432099E-02  7.73263539E+00
  7    7    7      F    9   --   8.03052071E+01  9.74081556E+00  7.80984532E-02  7.75788532E+00
  8    8    8      F    9   --   9.51844175E+01  9.71600697E+00 -4.15485269E-02  7.75384440E+00
  9    9    9      F    9   --   9.75229277E+01  9.71377122E+00  4.74586727E-02  7.76384278E+00
  10   10   10     F    9   --   9.01883560E+01  9.72040620E+00  3.50111893E-02  7.76726074E+00
  11   11   11     F    9   --   9.65373365E+01  9.85571559E+00  3.06376370E-01  7.78848390E+00
  12   12   12     F    9   --   9.66405721E+01  9.82699644E+00  2.42089842E-01  7.78870000E+00
  13   13   13     F    9   --   8.79252154E+01  9.67908025E+00  1.35967398E-01  7.72116020E+00
  14   14   14     F    9   --   9.74980329E+01  9.73806095E+00  1.30293050E-01  7.76369557E+00
  15   15   15     F    9   --   8.24488084E+01  9.71573839E+00  4.16062931E-02  7.75661585E+00
  16   16   16     F    9   --   7.79339957E+01  9.88739084E+00 -4.79594585E-01  7.76054014E+00
  17   17   17     F    9   --   8.81080259E+01  9.68148935E+00 -2.61019700E-01  7.72148838E+00
  18   18   18     F    9   --   8.18250290E+01  9.71376301E+00  4.27092367E-01  7.73574662E+00
  19   19   19     F    9   --   1.04988356E+02  9.87014350E+00  5.36577200E-03  7.77098146E+00
  20   20   20     F    9   --   9.58335684E+01  9.78469714E+00  4.09459284E-01  7.78432729E+00
  21   21   21     F    9   --   8.18543701E+01  9.74230839E+00 -1.74302421E-01  7.73612379E+00
  22   22   22     F    9   --   9.01153527E+01  9.72914086E+00 -4.24793056E-02  7.76722030E+00
  23   23   23     F    9   --   9.68389706E+01  9.81543863E+00  1.18701348E-01  7.79582282E+00
  24   24   24     F    9   --   9.68682235E+01  9.94091752E+00  1.17900105E-02  7.79564736E+00
  25   25   25     Ga   31  --   4.43909399E+01  2.80172582E+01 -6.32399171E-03  1.08262023E+01
  26   26   26     Ga   31  --   4.45165317E+01  2.82167061E+01 -7.18703365E-01  1.08440067E+01
  27   27   27     Ga   31  --   4.43898691E+01  2.83499588E+01  2.56298637E-03  1.08262239E+01
  28   28   28     Ga   31  --   4.41087422E+01  2.77740345E+01 -6.67184685E-02  1.08342049E+01
  29   29   29     Rh   45  --   1.09982897E+02  4.75722958E+01  1.54517852E+00  1.62354104E+01
  30   30   30     Rh   45  --   1.21010970E+02  4.33546771E+01  7.79226996E-01  1.63966471E+01
  31   31   31     Rh   45  --   1.06921365E+02  4.27503898E+01  2.66132765E-01  1.63034715E+01
  32   32   32     Rh   45  --   1.06449287E+02  4.28880486E+01  4.69073438E-01  1.62913622E+01
  33   33   33     Tl   81  --   1.89279190E+02  7.36122873E+01 -3.55478510E-01  1.41139809E+01
  34   34   34     Tl   81  --   1.74459473E+02  7.40731085E+01  1.26696763E-01  1.41182101E+01
  35   35   35     Tl   81  --   1.73709906E+02  7.98193215E+01  7.75605500E-02  1.41286411E+01
  36   36   36     Tl   81  --   1.74805666E+02  7.83749224E+01 -3.33546690E-01  1.42050814E+01
  37   37   37     Tl   81  --   1.89180179E+02  7.49488099E+01 -8.83371813E-01  1.41138672E+01
  38   38   38     Tl   81  --   1.73552560E+02  8.74934290E+01  3.99598355E-01  1.41284409E+01
  39   39   39     Tl   81  --   1.74483668E+02  7.41079405E+01  1.11652210E-01  1.41182120E+01
  40   40   40     Tl   81  --   1.53670809E+02  7.71949847E+01  5.02441001E-02  1.43390166E+01
------------------------------------------------------------------------------------------------
  Sum                            4.20591951E+03  1.14285849E+03 -4.60514613E-11  4.08000004E+02
```

critic2 took 12.4 s, reading the grids included, with 16 threads (AMD EPYC).

The basins hold 408.000 of the cell's 408 valence electrons, and fill 623.25 of its 623.25 Å³. An atom's charge is the valence count that the calculation gives it, less the electrons N in its basin. Its radius is that of a sphere of the basin's volume.

| Site | Atoms | Fractional position | Valence | N | Charge (e) | Volume (Å³) | Radius (Å) |
| --- | --- | --- | --- | --- | --- | --- | --- |
| Tl1 | 1 | 0.829 0.170 0.565 | 15 | 14.114 | +0.886 | 28.05 | 1.88 |
| Tl2 | 1 | 0.234 0.955 0.401 | 15 | 14.118 | +0.882 | 25.85 | 1.83 |
| Tl3 | 1 | 0.717 0.779 0.543 | 15 | 14.129 | +0.871 | 25.74 | 1.83 |
| Tl4 | 1 | 0.618 0.494 0.241 | 15 | 14.205 | +0.795 | 25.90 | 1.84 |
| Tl5 | 1 | 0.828 0.170 0.917 | 15 | 14.114 | +0.886 | 28.03 | 1.88 |
| Tl6 | 1 | 0.718 0.778 0.938 | 15 | 14.128 | +0.872 | 25.72 | 1.83 |
| Tl7 | 1 | 0.234 0.955 0.080 | 15 | 14.118 | +0.882 | 25.86 | 1.83 |
| Tl8 | 1 | 0.831 0.525 0.741 | 15 | 14.339 | +0.661 | 22.77 | 1.76 |
| Ga1 | 1 | 0.231 0.504 0.993 | 13 | 10.826 | +2.174 | 6.58 | 1.16 |
| Ga2 | 1 | 0.324 0.031 0.741 | 13 | 10.844 | +2.156 | 6.60 | 1.16 |
| Ga3 | 1 | 0.231 0.505 0.489 | 13 | 10.826 | +2.174 | 6.58 | 1.16 |
| Ga4 | 1 | 0.705 0.004 0.241 | 13 | 10.834 | +2.166 | 6.54 | 1.16 |
| Rh1 | 1 | 0.218 0.346 0.241 | 17 | 16.235 | +0.765 | 16.30 | 1.57 |
| Rh2 | 1 | 0.033 0.616 0.241 | 17 | 16.397 | +0.603 | 17.93 | 1.62 |
| Rh3 | 1 | 0.424 0.399 0.741 | 17 | 16.303 | +0.697 | 15.84 | 1.56 |
| Rh4 | 1 | 0.221 0.669 0.741 | 17 | 16.291 | +0.709 | 15.77 | 1.56 |
| F1 | 1 | 0.217 0.333 0.398 | 7 | 7.723 | -0.723 | 15.00 | 1.53 |
| F2 | 1 | 0.037 0.633 0.084 | 7 | 7.733 | -0.733 | 12.45 | 1.44 |
| F3 | 1 | 0.122 0.225 0.741 | 7 | 7.769 | -0.769 | 12.82 | 1.45 |
| F4 | 1 | 0.522 0.836 0.741 | 7 | 7.767 | -0.767 | 12.63 | 1.44 |
| F5 | 1 | 0.217 0.332 0.084 | 7 | 7.723 | -0.723 | 15.00 | 1.53 |
| F6 | 1 | 0.036 0.633 0.397 | 7 | 7.733 | -0.733 | 12.46 | 1.44 |
| F7 | 1 | 0.602 0.157 0.741 | 7 | 7.758 | -0.758 | 11.90 | 1.42 |
| F8 | 1 | 0.046 0.913 0.742 | 7 | 7.754 | -0.754 | 14.10 | 1.50 |
| F9 | 1 | 0.504 0.580 0.052 | 7 | 7.764 | -0.764 | 14.45 | 1.51 |
| F10 | 1 | 0.944 0.454 0.552 | 7 | 7.767 | -0.767 | 13.36 | 1.47 |
| F11 | 1 | 0.346 0.034 0.883 | 7 | 7.788 | -0.788 | 14.31 | 1.51 |
| F12 | 1 | 0.345 0.033 0.599 | 7 | 7.789 | -0.789 | 14.32 | 1.51 |
| F13 | 1 | 0.421 0.385 0.897 | 7 | 7.721 | -0.721 | 13.03 | 1.46 |
| F14 | 1 | 0.504 0.580 0.429 | 7 | 7.764 | -0.764 | 14.45 | 1.51 |
| F15 | 1 | 0.402 0.114 0.241 | 7 | 7.757 | -0.757 | 12.22 | 1.43 |
| F16 | 1 | 0.989 0.875 0.241 | 7 | 7.761 | -0.761 | 11.55 | 1.40 |
| F17 | 1 | 0.421 0.385 0.584 | 7 | 7.721 | -0.721 | 13.06 | 1.46 |
| F18 | 1 | 0.235 0.680 0.898 | 7 | 7.736 | -0.736 | 12.13 | 1.43 |
| F19 | 1 | 0.886 0.188 0.241 | 7 | 7.771 | -0.771 | 15.56 | 1.55 |
| F20 | 1 | 0.513 0.824 0.241 | 7 | 7.784 | -0.784 | 14.20 | 1.50 |
| F21 | 1 | 0.235 0.681 0.584 | 7 | 7.736 | -0.736 | 12.13 | 1.43 |
| F22 | 1 | 0.944 0.454 0.930 | 7 | 7.767 | -0.767 | 13.35 | 1.47 |
| F23 | 1 | 0.708 0.001 0.386 | 7 | 7.796 | -0.796 | 14.35 | 1.51 |
| F24 | 1 | 0.708 0.001 0.096 | 7 | 7.796 | -0.796 | 14.35 | 1.51 |

For an error bar the charges were found again in r²SCAN with lighter settings: 500 eV, a 2×2×1 mesh, a grid of 80×120×180 points and no rVV10.

```
* Integrated atomic properties
# Integrable properties 1 to 4
# Id   cp   ncp   Name  Z   mult     Volume            Pop             Lap          electrons
  1    1    1      F    9   --   1.00465342E+02  9.68009036E+00  3.75242763E-01  7.71953000E+00
  2    2    2      F    9   --   8.35378554E+01  9.93195806E+00  2.07464784E-01  7.72900663E+00
  3    3    3      F    9   --   8.66251200E+01  9.75091889E+00 -1.15542973E-01  7.77131317E+00
  4    4    4      F    9   --   8.51667748E+01  9.70819495E+00 -1.56959474E-01  7.76905015E+00
  5    5    5      F    9   --   1.00454734E+02  9.79803498E+00  3.25907889E-01  7.71989766E+00
  6    6    6      F    9   --   8.35490203E+01  9.73437900E+00  2.80535177E-01  7.72859065E+00
  7    7    7      F    9   --   8.03597554E+01  9.77905192E+00  3.09126211E-02  7.76056750E+00
  8    8    8      F    9   --   9.56130996E+01  9.65925510E+00  4.55321018E-02  7.75745298E+00
  9    9    9      F    9   --   9.68998099E+01  9.66522874E+00 -1.15297027E-01  7.76285416E+00
  10   10   10     F    9   --   9.02565451E+01  9.67189599E+00  3.02437567E-01  7.76719098E+00
  11   11   11     F    9   --   9.61471805E+01  9.89095973E+00  7.96632636E-02  7.78482573E+00
  12   12   12     F    9   --   9.61877414E+01  9.80344799E+00  1.32574906E-02  7.78429090E+00
  13   13   13     F    9   --   8.76701694E+01  9.66332944E+00  4.52798571E-01  7.71833942E+00
  14   14   14     F    9   --   9.68628585E+01  9.72631340E+00 -3.36689479E-02  7.76285958E+00
  15   15   15     F    9   --   8.28840018E+01  9.72806503E+00 -2.90581683E-02  7.75940414E+00
  16   16   16     F    9   --   7.79752883E+01  9.78862837E+00  4.22149558E-01  7.76224169E+00
  17   17   17     F    9   --   8.78527603E+01  9.76535860E+00  2.85595038E-01  7.71873070E+00
  18   18   18     F    9   --   8.13959733E+01  9.66242948E+00  2.93846031E-01  7.73143977E+00
  19   19   19     F    9   --   1.05888345E+02  9.71008357E+00 -1.35302137E-01  7.77381716E+00
  20   20   20     F    9   --   9.60643791E+01  9.80304511E+00  3.83802267E-01  7.78619984E+00
  21   21   21     F    9   --   8.14572201E+01  9.74393201E+00  3.52838400E-01  7.73194642E+00
  22   22   22     F    9   --   9.01520034E+01  9.65903628E+00  3.80507698E-03  7.76685768E+00
  23   23   23     F    9   --   9.54727294E+01  9.73247995E+00 -6.23719685E-01  7.79143968E+00
  24   24   24     F    9   --   9.56862041E+01  9.76766597E+00 -1.63382966E-01  7.79089071E+00
  25   25   25     Ga   31  --   4.44194161E+01  2.72645526E+01  3.59182521E-02  1.08276963E+01
  26   26   26     Ga   31  --   4.46521415E+01  2.76386520E+01 -3.83626933E-02  1.08465097E+01
  27   27   27     Ga   31  --   4.44119013E+01  2.73875835E+01  4.38106351E-03  1.08277174E+01
  28   28   28     Ga   31  --   4.42053690E+01  2.72401787E+01 -1.37494847E-01  1.08366875E+01
  29   29   29     Rh   45  --   1.10297833E+02  4.23345405E+01 -3.81742982E-01  1.62337197E+01
  30   30   30     Rh   45  --   1.21093549E+02  4.28938552E+01 -9.99088005E-01  1.63925411E+01
  31   31   31     Rh   45  --   1.07170636E+02  4.42141936E+01 -8.13056857E-01  1.63037277E+01
  32   32   32     Rh   45  --   1.06722555E+02  4.24916141E+01 -4.28901114E-01  1.62914617E+01
  33   33   33     Tl   81  --   1.89817522E+02  7.37083093E+01 -2.64234948E-01  1.41167463E+01
  34   34   34     Tl   81  --   1.74354274E+02  7.52245687E+01  3.11350714E-01  1.41170527E+01
  35   35   35     Tl   81  --   1.74560534E+02  7.36735531E+01  1.11117418E-01  1.41333190E+01
  36   36   36     Tl   81  --   1.77215085E+02  7.36391527E+01 -8.77550954E-02  1.42118439E+01
  37   37   37     Tl   81  --   1.89610235E+02  7.67266202E+01 -3.79124552E-01  1.41162787E+01
  38   38   38     Tl   81  --   1.74275387E+02  7.38413014E+01  1.53158620E-01  1.41327236E+01
  39   39   39     Tl   81  --   1.74406202E+02  7.30910742E+01  2.90389974E-01  1.41172795E+01
  40   40   40     Tl   81  --   1.54081963E+02  7.50361568E+01  1.40587831E-01  1.43459622E+01
------------------------------------------------------------------------------------------------
  Sum                            4.20591951E+03  1.11022969E+03 -1.71859749E-11  4.08000004E+02
```

critic2 took 6.3 s, reading the grids included, with 16 threads (AMD EPYC).

Then they were found with those settings in the hybrid HSE06.

```
       N       E                     dE             d eps       ncg     rms          rms(c)
DAV:   1    -0.218349729431E+03   -0.21835E+03   -0.54390E+00  2768   0.134E+01    0.345E+00
DAV:   2    -0.218467367508E+03   -0.11764E+00   -0.75429E-01  2616   0.487E+00    0.307E+00
DAV:   3    -0.218471103003E+03   -0.37355E-02   -0.80214E-02  3216   0.139E+00    0.261E+00
DAV:   4    -0.218467121801E+03    0.39812E-02   -0.71566E-03  1784   0.518E-01    0.205E+00
DAV:   5    -0.218464764444E+03    0.23574E-02   -0.26820E-03  1296   0.316E-01    0.156E+00
DAV:   6    -0.218463590830E+03    0.11736E-02   -0.14240E-03  1092   0.246E-01    0.117E+00
DAV:   7    -0.218463012658E+03    0.57817E-03   -0.12040E-03  1076   0.211E-01    0.882E-01
DAV:   8    -0.218462740919E+03    0.27174E-03   -0.95918E-04  1000   0.203E-01    0.667E-01
DAV:   9    -0.218462616055E+03    0.12486E-03   -0.82514E-04   984   0.189E-01    0.506E-01
DAV:  10    -0.218462571114E+03    0.44941E-04   -0.69819E-04   972   0.166E-01    0.384E-01
DAV:  11    -0.218462563936E+03    0.71772E-05   -0.57102E-04   952   0.152E-01    0.295E-01
DAV:  12    -0.218462573618E+03   -0.96816E-05   -0.46332E-04   940   0.138E-01    0.225E-01
DAV:  13    -0.218462590439E+03   -0.16821E-04   -0.37865E-04   928   0.122E-01    0.175E-01
DAV:  14    -0.218462608809E+03   -0.18370E-04   -0.30492E-04   916   0.112E-01
   1 F= -.21846261E+03 E0= -.21846261E+03  d E =-.309650E-41
```

```
* Integrated atomic properties
# Integrable properties 1 to 4
# Id   cp   ncp   Name  Z   mult     Volume            Pop             Lap          electrons
  1    1    1      F    9   --   1.00914160E+02  9.69343007E+00  3.85950012E-01  7.73356250E+00
  2    2    2      F    9   --   8.38800830E+01  9.94609579E+00  1.30887504E-01  7.74348265E+00
  3    3    3      F    9   --   8.70590433E+01  9.76696013E+00 -6.82562465E-02  7.78608323E+00
  4    4    4      F    9   --   8.55405695E+01  9.72360846E+00 -1.61978537E-01  7.78395689E+00
  5    5    5      F    9   --   1.00906431E+02  9.81140523E+00  2.29558412E-01  7.73388923E+00
  6    6    6      F    9   --   8.38999275E+01  9.74840175E+00  3.34091468E-01  7.74311305E+00
  7    7    7      F    9   --   8.06451249E+01  9.79439707E+00  1.47218906E-02  7.77437305E+00
  8    8    8      F    9   --   9.59444249E+01  9.67320865E+00  5.51311110E-02  7.77040885E+00
  9    9    9      F    9   --   9.73548823E+01  9.67840390E+00 -1.04832745E-01  7.77615898E+00
  10   10   10     F    9   --   9.06552850E+01  9.68588702E+00  3.15715585E-01  7.78091152E+00
  11   11   11     F    9   --   9.65233368E+01  9.90526790E+00  8.15503049E-02  7.79871471E+00
  12   12   12     F    9   --   9.65896363E+01  9.81752220E+00  8.65783812E-03  7.79821905E+00
  13   13   13     F    9   --   8.79020796E+01  9.67671589E+00  5.59053851E-01  7.73066314E+00
  14   14   14     F    9   --   9.73332519E+01  9.73936433E+00 -4.25383423E-02  7.77619302E+00
  15   15   15     F    9   --   8.31288696E+01  9.74173992E+00 -2.75194674E-02  7.77322395E+00
  16   16   16     F    9   --   7.83082026E+01  9.80030596E+00  4.23824222E-01  7.77501810E+00
  17   17   17     F    9   --   8.80916581E+01  9.77838999E+00  1.64317792E-01  7.73093377E+00
  18   18   18     F    9   --   8.16707523E+01  9.67855364E+00  3.28673525E-01  7.74616866E+00
  19   19   19     F    9   --   1.06364941E+02  9.72200451E+00 -1.11054424E-01  7.78668832E+00
  20   20   20     F    9   --   9.66741747E+01  9.81744445E+00  3.88190059E-01  7.80119056E+00
  21   21   21     F    9   --   8.17315351E+01  9.75979203E+00  2.65872754E-01  7.74658229E+00
  22   22   22     F    9   --   9.05505816E+01  9.67329342E+00  3.58283996E-02  7.78066479E+00
  23   23   23     F    9   --   9.59603428E+01  9.74800826E+00 -6.09423836E-01  7.80758150E+00
  24   24   24     F    9   --   9.61376191E+01  9.78367230E+00 -1.64613555E-01  7.80710951E+00
  25   25   25     Ga   31  --   4.39065973E+01  2.72434498E+01  3.88347647E-02  1.08072179E+01
  26   26   26     Ga   31  --   4.41350559E+01  2.76173905E+01 -5.06351665E-02  1.08253416E+01
  27   27   27     Ga   31  --   4.39012601E+01  2.73668926E+01  3.52113020E-03  1.08072271E+01
  28   28   28     Ga   31  --   4.36991330E+01  2.72205870E+01 -1.36242744E-01  1.08170617E+01
  29   29   29     Rh   45  --   1.09920900E+02  4.23222385E+01 -3.62580518E-01  1.62251681E+01
  30   30   30     Rh   45  --   1.20871935E+02  4.28902176E+01 -9.70565183E-01  1.63926307E+01
  31   31   31     Rh   45  --   1.07097170E+02  4.42106789E+01 -7.78635571E-01  1.62964227E+01
  32   32   32     Rh   45  --   1.06524052E+02  4.24867082E+01 -4.02679345E-01  1.62829038E+01
  33   33   33     Tl   81  --   1.89285719E+02  7.36833886E+01 -2.80345874E-01  1.40923952E+01
  34   34   34     Tl   81  --   1.73662385E+02  7.51997980E+01  3.44038325E-01  1.40925446E+01
  35   35   35     Tl   81  --   1.73925296E+02  7.36473127E+01  1.30125982E-01  1.41073600E+01
  36   36   36     Tl   81  --   1.75774463E+02  7.35980248E+01 -1.12256581E-01  1.41718509E+01
  37   37   37     Tl   81  --   1.89088247E+02  7.67013478E+01 -4.15246343E-01  1.40918711E+01
  38   38   38     Tl   81  --   1.73637520E+02  7.38149330E+01  1.73383325E-01  1.41065962E+01
  39   39   39     Tl   81  --   1.73722509E+02  7.30662915E+01  3.09582057E-01  1.40926333E+01
  40   40   40     Tl   81  --   1.53000359E+02  7.49968418E+01  7.78941678E-02  1.43058881E+01
------------------------------------------------------------------------------------------------
  Sum                            4.20591951E+03  1.11022997E+03 -1.72424713E-11  4.08000004E+02
```

The error bar is the root of the sum of the squares of the two changes in each element's mean. It covers the settings and the choice between these two functionals, and not the choice of how to divide space.

| Element | First run (e) | Lighter settings (e) | HSE06 (e) | ± |
| --- | --- | --- | --- | --- |
| Tl | +0.842 | +0.839 | +0.867 | 0.029 |
| Ga | +2.167 | +2.165 | +2.186 | 0.021 |
| Rh | +0.693 | +0.695 | +0.701 | 0.006 |
| F | -0.757 | -0.756 | -0.770 | 0.014 |

Hirshfeld's rule divides space otherwise. It shares the density at each point among the atoms in proportion to their free, neutral densities, and usually gives smaller charges. Here it was applied to the smooth valence density of the first run.

```
* Integrated atomic properties
# Integrable properties 1 to 4
# Id   cp   ncp   Name  Z   mult     Volume            Pop             Lap          electrons
  1    1    1      F    9   --   6.55314204E+01  9.19937671E+00 -2.08329288E+00  7.19664321E+00
  2    2    2      F    9   --   5.80544440E+01  9.17375983E+00 -2.17610712E+00  7.19430773E+00
  3    3    3      F    9   --   5.98508163E+01  9.21960539E+00 -2.12200091E+00  7.23818551E+00
  4    4    4      F    9   --   5.95457747E+01  9.23461031E+00 -2.13090421E+00  7.23623662E+00
  5    5    5      F    9   --   6.55287715E+01  9.26275093E+00 -2.08704725E+00  7.19674996E+00
  6    6    6      F    9   --   5.81012932E+01  9.17243372E+00 -2.17448979E+00  7.19434775E+00
  7    7    7      F    9   --   5.65268031E+01  9.20274579E+00 -2.18939761E+00  7.21665718E+00
  8    8    8      F    9   --   6.56044667E+01  9.20403936E+00 -1.99210181E+00  7.23931328E+00
  9    9    9      F    9   --   6.49912554E+01  9.19816963E+00 -2.00997235E+00  7.24443270E+00
  10   10   10     F    9   --   6.17694731E+01  9.19786671E+00 -2.07231044E+00  7.24080718E+00
  11   11   11     F    9   --   6.54446237E+01  9.34595933E+00 -1.97561105E+00  7.27550058E+00
  12   12   12     F    9   --   6.55104816E+01  9.31741194E+00 -1.97304774E+00  7.27590194E+00
  13   13   13     F    9   --   6.04323600E+01  9.15215801E+00 -2.13233648E+00  7.19148862E+00
  14   14   14     F    9   --   6.49973859E+01  9.22258943E+00 -2.01023148E+00  7.24441748E+00
  15   15   15     F    9   --   5.69813637E+01  9.17782785E+00 -2.19008179E+00  7.21544695E+00
  16   16   16     F    9   --   5.47443215E+01  9.33944469E+00 -2.24089361E+00  7.20893039E+00
  17   17   17     F    9   --   6.05152922E+01  9.15444974E+00 -2.13136495E+00  7.19170305E+00
  18   18   18     F    9   --   5.73147383E+01  9.17741830E+00 -2.18718710E+00  7.19700997E+00
  19   19   19     F    9   --   6.74949972E+01  9.35906917E+00 -2.01089692E+00  7.25756277E+00
  20   20   20     F    9   --   6.50486504E+01  9.27954386E+00 -1.98513860E+00  7.27650979E+00
  21   21   21     F    9   --   5.73305845E+01  9.20576499E+00 -2.18850857E+00  7.19718893E+00
  22   22   22     F    9   --   6.17441576E+01  9.20664487E+00 -2.07302412E+00  7.24081239E+00
  23   23   23     F    9   --   6.35824531E+01  9.28954837E+00 -2.07016779E+00  7.26662960E+00
  24   24   24     F    9   --   6.35896327E+01  9.41523392E+00 -2.07481237E+00  7.26667733E+00
  25   25   25     Ga   31  --   1.21199025E+02  2.96908030E+01  6.00819633E+00  1.25120447E+01
  26   26   26     Ga   31  --   1.15766737E+02  2.99066503E+01  6.01819437E+00  1.25459020E+01
  27   27   27     Ga   31  --   1.21264489E+02  3.00235359E+01  6.00492666E+00  1.25120982E+01
  28   28   28     Ga   31  --   1.21809025E+02  2.94685945E+01  6.04462486E+00  1.25396941E+01
  29   29   29     Rh   45  --   1.46196708E+02  4.81466787E+01  2.48758518E+00  1.68027640E+01
  30   30   30     Rh   45  --   1.45292811E+02  4.38098695E+01  2.07408413E+00  1.68436085E+01
  31   31   31     Rh   45  --   1.31380909E+02  4.32884042E+01  2.35673644E+00  1.68326013E+01
  32   32   32     Rh   45  --   1.31406268E+02  4.34402933E+01  2.37051891E+00  1.68348155E+01
  33   33   33     Tl   81  --   2.29826949E+02  7.40916630E+01  2.19858410E+00  1.45966896E+01
  34   34   34     Tl   81  --   2.12875390E+02  7.45735335E+01  2.31823626E+00  1.46227133E+01
  35   35   35     Tl   81  --   2.09038653E+02  8.02893196E+01  2.12703143E+00  1.46018713E+01
  36   36   36     Tl   81  --   2.12188876E+02  7.88263246E+01  1.90589373E+00  1.46738943E+01
  37   37   37     Tl   81  --   2.29666395E+02  7.54284889E+01  2.20163837E+00  1.45968829E+01
  38   38   38     Tl   81  --   2.08908162E+02  8.79640558E+01  2.12877521E+00  1.46023060E+01
  39   39   39     Tl   81  --   2.12901334E+02  7.46081307E+01  2.31817021E+00  1.46224720E+01
  40   40   40     Tl   81  --   1.75962222E+02  7.75937172E+01  1.71773073E+00  1.47561857E+01
------------------------------------------------------------------------------------------------
  Sum                            4.20591951E+03  1.14285849E+03  2.95738323E-10  4.08000004E+02
```

critic2 took 31.2 s, reading the grids included, with 16 threads (AMD EPYC).

| Element | Valence | Mean N | Hirshfeld charge (e) | Bader charge (e) |
| --- | --- | --- | --- | --- |
| Tl | 15 | 14.634 | +0.366 | +0.842 |
| Ga | 13 | 12.527 | +0.473 | +2.167 |
| Rh | 17 | 16.828 | +0.172 | +0.693 |
| F | 7 | 7.229 | -0.229 | -0.757 |

The nominal charges are oxidation states that were assumed with the composition, and not calculated, so they need not be this structure's. Against them the mean Bader charges are Tl +0.84 for +1 (84%), Ga +2.17 for +1 (217%), Rh +0.69 for +3 (23%) and F -0.76 for -1 (76%).

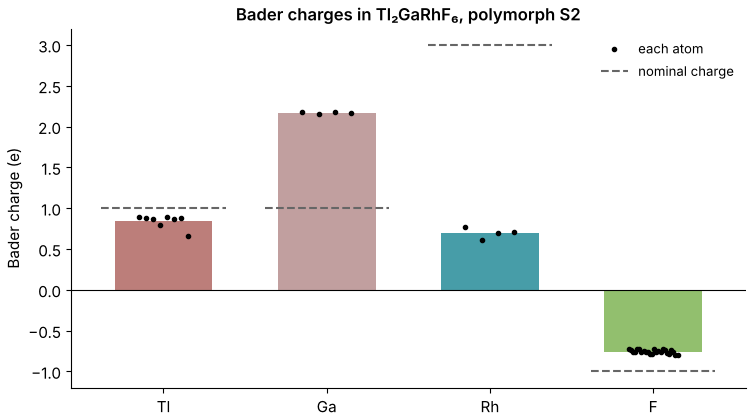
The Bader charge of each atom (dots) and each element's mean (bars), with the assumed nominal charges (dashed).

Neighbours are pairs with no third atom in the sphere that they span, and within 1.2 times either atom's nearest distance, with each distance scaled by the two covalent radii. A contact with under a fifth of the density of the densest one between the same elements is left out, as is one whose line dips twice. Along each pair's straight line the density of all electrons was interpolated, and its least value found. That lies close to the bond critical point of an unbent bond. It is low where closed shells touch, and higher where electrons are shared. Its place divides the distance into two radii.

| Pair | Distance (Å) | In the cell | Least density (e/Å³) | First radius (Å) | Second radius (Å) |
| --- | --- | --- | --- | --- | --- |
| Ga1–F9 | 1.848 | 1 | 0.737 | 0.89 | 0.96 |
| Ga3–F14 | 1.848 | 1 | 0.737 | 0.89 | 0.96 |
| Ga1–F22 | 1.861 | 1 | 0.711 | 0.91 | 0.95 |
| Ga3–F10 | 1.861 | 1 | 0.710 | 0.91 | 0.95 |
| Ga2–F12 | 1.863 | 1 | 0.709 | 0.89 | 0.97 |
| Ga2–F11 | 1.863 | 1 | 0.708 | 0.91 | 0.95 |
| Ga4–F16 | 1.881 | 1 | 0.663 | 0.92 | 0.96 |
| Ga2–F8 | 1.882 | 1 | 0.676 | 0.90 | 0.98 |
| Ga4–F15 | 1.893 | 1 | 0.643 | 0.93 | 0.97 |
| Ga4–F24 | 1.896 | 1 | 0.648 | 0.91 | 0.99 |
| Ga4–F23 | 1.896 | 1 | 0.646 | 0.91 | 0.99 |
| Ga1–F5 | 1.901 | 1 | 0.635 | 0.93 | 0.97 |
| Ga3–F1 | 1.901 | 1 | 0.635 | 0.93 | 0.97 |
| Ga1–F13 | 1.909 | 1 | 0.617 | 0.94 | 0.97 |
| Ga3–F17 | 1.909 | 1 | 0.616 | 0.94 | 0.97 |
| Ga4–F19 | 1.913 | 1 | 0.614 | 0.94 | 0.98 |
| Ga4–F20 | 1.921 | 1 | 0.613 | 0.92 | 1.00 |
| Ga2–F7 | 1.925 | 1 | 0.598 | 0.94 | 0.98 |
| Ga1–F2 | 1.926 | 1 | 0.593 | 0.94 | 0.98 |
| Ga3–F6 | 1.926 | 1 | 0.593 | 0.94 | 0.98 |
| Ga2–F4 | 1.960 | 1 | 0.548 | 0.96 | 1.00 |
| Ga1–F18 | 1.961 | 1 | 0.543 | 0.96 | 1.00 |
| Ga3–F21 | 1.962 | 1 | 0.542 | 0.96 | 1.00 |
| Ga2–F3 | 1.966 | 1 | 0.542 | 0.96 | 1.00 |
| Rh1–Rh2 | 2.491 | 1 | 0.576 | 1.25 | 1.25 |
| Rh3–Rh4 | 2.537 | 1 | 0.533 | 1.27 | 1.27 |
| Tl8–Rh4 | 2.542 | 1 | 0.544 | 1.30 | 1.25 |
| Tl8–Rh3 | 2.546 | 1 | 0.539 | 1.30 | 1.25 |
| Tl4–Rh2 | 2.572 | 1 | 0.505 | 1.31 | 1.26 |
| Tl4–Rh1 | 2.607 | 1 | 0.475 | 1.36 | 1.25 |
| Rh2–F6 | 2.050 | 1 | 0.527 | 1.05 | 1.00 |
| Rh2–F2 | 2.050 | 1 | 0.527 | 1.05 | 1.00 |
| Rh3–F17 | 2.050 | 1 | 0.531 | 1.05 | 1.00 |
| Rh3–F13 | 2.050 | 1 | 0.531 | 1.05 | 1.00 |
| Rh4–F18 | 2.058 | 1 | 0.521 | 1.05 | 1.01 |
| Rh4–F21 | 2.059 | 1 | 0.520 | 1.05 | 1.01 |
| Rh1–F5 | 2.060 | 1 | 0.515 | 1.05 | 1.01 |
| Rh1–F1 | 2.060 | 1 | 0.516 | 1.05 | 1.01 |
| Rh1–F15 | 2.197 | 1 | 0.381 | 1.14 | 1.05 |
| Rh2–F16 | 2.231 | 1 | 0.361 | 1.16 | 1.07 |
| Rh4–F4 | 2.252 | 1 | 0.358 | 1.17 | 1.08 |
| Rh3–F7 | 2.259 | 1 | 0.341 | 1.17 | 1.08 |
| Rh4–F8 | 2.268 | 1 | 0.337 | 1.18 | 1.09 |
| Rh3–F3 | 2.305 | 1 | 0.319 | 1.20 | 1.11 |
| Rh1–F19 | 2.342 | 1 | 0.267 | 1.22 | 1.12 |
| Tl1–F10 | 2.563 | 1 | 0.214 | 1.38 | 1.18 |
| Tl5–F22 | 2.564 | 1 | 0.214 | 1.38 | 1.18 |
| Tl3–F14 | 2.597 | 1 | 0.200 | 1.40 | 1.19 |
| Tl6–F9 | 2.598 | 1 | 0.199 | 1.40 | 1.20 |
| Tl2–F16 | 2.610 | 1 | 0.196 | 1.41 | 1.20 |
| Tl7–F16 | 2.612 | 1 | 0.195 | 1.41 | 1.20 |
| Tl1–F7 | 2.629 | 1 | 0.186 | 1.42 | 1.21 |
| Tl5–F7 | 2.629 | 1 | 0.186 | 1.42 | 1.21 |
| Tl2–F23 | 2.680 | 1 | 0.173 | 1.45 | 1.23 |
| Tl7–F24 | 2.680 | 1 | 0.173 | 1.45 | 1.23 |
| Tl2–F15 | 2.695 | 1 | 0.163 | 1.46 | 1.24 |
| Tl7–F15 | 2.697 | 1 | 0.162 | 1.46 | 1.24 |
| Tl7–F11 | 2.747 | 1 | 0.147 | 1.51 | 1.24 |
| Tl2–F12 | 2.750 | 1 | 0.146 | 1.51 | 1.24 |
| Tl2–F20 | 2.807 | 1 | 0.132 | 1.52 | 1.29 |
| Tl3–F23 | 2.812 | 1 | 0.130 | 1.55 | 1.27 |
| Tl6–F24 | 2.812 | 1 | 0.130 | 1.55 | 1.27 |
| Tl7–F20 | 2.812 | 1 | 0.131 | 1.52 | 1.29 |
| Tl6–F4 | 2.833 | 1 | 0.125 | 1.56 | 1.27 |
| Tl3–F4 | 2.837 | 1 | 0.124 | 1.56 | 1.28 |
| Tl1–F23 | 2.851 | 1 | 0.121 | 1.57 | 1.28 |
| Tl6–F2 | 2.852 | 1 | 0.116 | 1.57 | 1.28 |
| Tl5–F24 | 2.854 | 1 | 0.120 | 1.57 | 1.28 |
| Tl3–F6 | 2.855 | 1 | 0.115 | 1.57 | 1.28 |
| Tl5–F13 | 2.857 | 1 | 0.111 | 1.57 | 1.29 |
| Tl1–F17 | 2.860 | 1 | 0.110 | 1.57 | 1.29 |
| Tl1–F3 | 2.872 | 1 | 0.114 | 1.55 | 1.32 |
| Tl5–F3 | 2.872 | 1 | 0.114 | 1.55 | 1.32 |
| Tl2–F23 | 2.932 | 1 | 0.106 | 1.61 | 1.32 |
| Tl7–F24 | 2.933 | 1 | 0.106 | 1.61 | 1.32 |
| Tl3–Tl8 | 3.419 | 1 | 0.090 | 1.71 | 1.71 |
| Tl6–Tl8 | 3.421 | 1 | 0.089 | 1.71 | 1.71 |
| Tl1–Tl3 | 3.462 | 1 | 0.088 | 1.73 | 1.73 |
| Tl5–Tl6 | 3.463 | 1 | 0.088 | 1.73 | 1.73 |
| Tl2–Tl3 | 3.542 | 1 | 0.069 | 1.77 | 1.77 |
| Tl6–Tl7 | 3.545 | 1 | 0.069 | 1.77 | 1.77 |
| Tl1–Tl2 | 3.557 | 1 | 0.074 | 1.78 | 1.78 |
| Tl5–Tl7 | 3.559 | 1 | 0.074 | 1.78 | 1.78 |
| Tl6–Tl7 | 3.789 | 1 | 0.048 | 1.89 | 1.89 |
| Tl2–Tl3 | 3.793 | 1 | 0.048 | 1.90 | 1.90 |

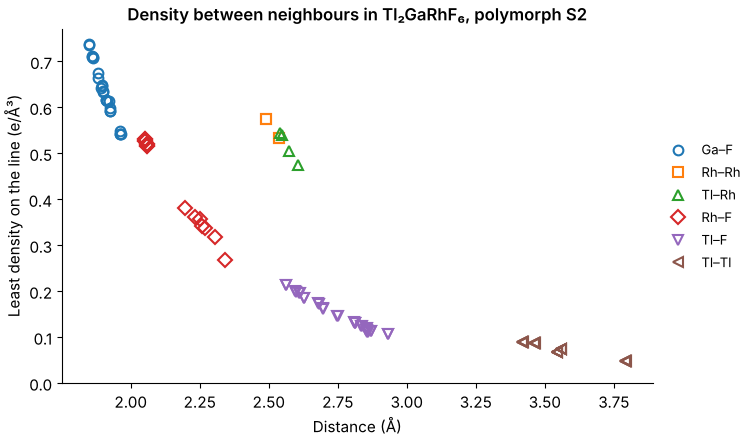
The least electron density on the straight line between each pair of neighbours, against their distance.

This is the density in e/Å³ along the densest contact of each pair of elements, against the share of the way from the first atom to the second.

| Share | Ga–F, 1.85 Å | Rh–Rh, 2.49 Å | Tl–Rh, 2.54 Å | Rh–F, 2.05 Å | Tl–F, 2.56 Å | Tl–Tl, 3.42 Å |
| --- | --- | --- | --- | --- | --- | --- |
| 0.15 | 52.8 | 14.3 | 29.6 | 28.4 | 28.6 | 12.6 |
| 0.20 | 25.2 | 8.15 | 12.9 | 11.8 | 12.6 | 4.4 |
| 0.25 | 10.6 | 4.31 | 5.81 | 7.39 | 5.75 | 1.61 |
| 0.30 | 4.44 | 2.17 | 2.65 | 4.09 | 2.6 | 0.674 |
| 0.35 | 2.04 | 1.2 | 1.35 | 2.09 | 1.24 | 0.322 |
| 0.40 | 1.11 | 0.789 | 0.833 | 1.1 | 0.638 | 0.173 |
| 0.45 | 0.789 | 0.621 | 0.621 | 0.667 | 0.362 | 0.109 |
| 0.50 | 0.744 | 0.576 | 0.547 | 0.534 | 0.243 | 0.0897 |
| 0.55 | 0.877 | 0.617 | 0.567 | 0.578 | 0.215 | 0.105 |
| 0.60 | 1.2 | 0.78 | 0.706 | 0.778 | 0.269 | 0.165 |
| 0.65 | 1.78 | 1.19 | 1.07 | 1.19 | 0.431 | 0.312 |
| 0.70 | 2.75 | 2.15 | 1.96 | 1.95 | 0.804 | 0.663 |
| 0.75 | 4.33 | 4.3 | 4 | 3.28 | 1.61 | 1.6 |
| 0.80 | 6.74 | 8.15 | 7.81 | 5.52 | 3.29 | 4.41 |
| 0.85 | 9.96 | 14.3 | 13.7 | 8.84 | 6.53 | 12.5 |

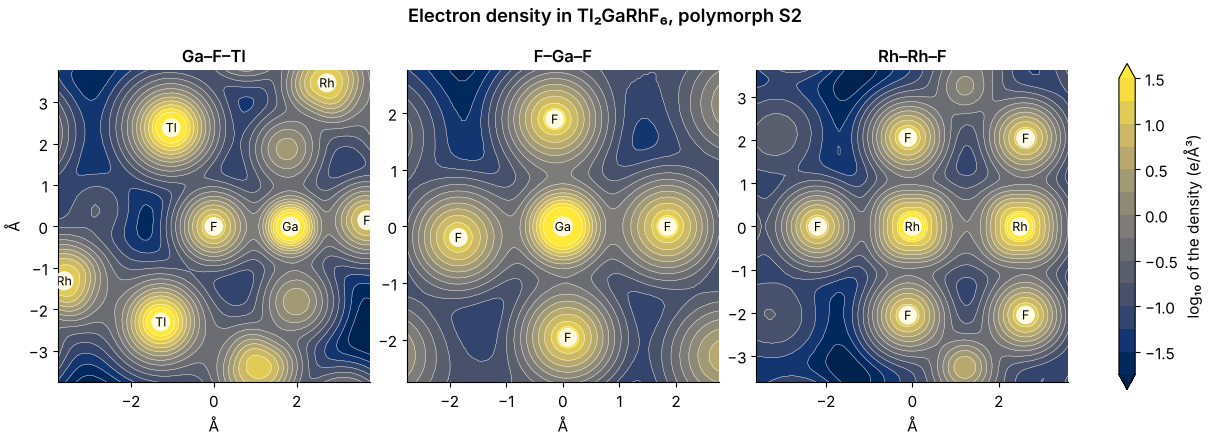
The density of all electrons in planes through Ga–F–Tl, F–Ga–F and Rh–Rh–F, with contours a quarter of a decade apart. Atoms within 0.35 Å of a plane are labelled.

The electron localisation function, ELF, is near 1 where electrons pair, 0.5 in a uniform gas, and near 0 between closed shells. It was found from the smooth valence orbitals on a grid of 36×54×80 points, so it is only qualitative near a nucleus, and means nothing inside the cores. These are its values along the same lines.

| Share | Ga–F | Rh–Rh | Tl–Rh | Rh–F | Tl–F | Tl–Tl |
| --- | --- | --- | --- | --- | --- | --- |
| 0.25 | 0.04 | 0.48 | 0.15 | 0.55 | 0.15 | 0.34 |
| 0.30 | 0.10 | 0.36 | 0.25 | 0.43 | 0.23 | 0.43 |
| 0.35 | 0.15 | 0.29 | 0.38 | 0.27 | 0.33 | 0.39 |
| 0.40 | 0.16 | 0.30 | 0.44 | 0.14 | 0.34 | 0.28 |
| 0.45 | 0.15 | 0.39 | 0.43 | 0.06 | 0.23 | 0.14 |
| 0.50 | 0.22 | 0.45 | 0.39 | 0.07 | 0.10 | 0.07 |
| 0.55 | 0.43 | 0.39 | 0.32 | 0.22 | 0.07 | 0.11 |
| 0.60 | 0.67 | 0.29 | 0.24 | 0.48 | 0.18 | 0.23 |
| 0.65 | 0.79 | 0.28 | 0.24 | 0.73 | 0.44 | 0.35 |
| 0.70 | 0.81 | 0.36 | 0.33 | 0.83 | 0.72 | 0.41 |
| 0.75 | 0.79 | 0.48 | 0.47 | 0.82 | 0.83 | 0.33 |

| Pair | Mean ELF where the density is least |
| --- | --- |
| Ga–F | 0.16 |
| Rh–Rh | 0.46 |
| Tl–Rh | 0.37 |
| Rh–F | 0.07 |
| Tl–F | 0.06 |
| Tl–Tl | 0.06 |

Its maxima above 0.6 that lie over 0.45 Å from every nucleus mark bonding pairs, lone pairs, or the closed outer shell of an anion or a cation. One this close to a heavy atom can lie inside its core. In a void with almost no density the function is unreliable. Those over 0.5 Å beyond the nearest atom's covalent radius aren't listed. This is the highest beside each site.

| Nearest site | ELF | Fractional position | Distance (Å) | Next nearest | Its distance (Å) |
| --- | --- | --- | --- | --- | --- |
| F5 | 0.86 | 0.139 0.296 0.075 | 0.55 | Ga1 | 2.17 |
| F6 | 0.86 | 0.944 0.630 0.412 | 0.55 | Ga3 | 2.12 |
| F1 | 0.86 | 0.306 0.296 0.400 | 0.57 | Ga3 | 2.16 |
| F2 | 0.86 | 0.944 0.630 0.075 | 0.53 | Ga1 | 2.16 |
| F21 | 0.86 | 0.306 0.722 0.575 | 0.56 | Ga3 | 2.24 |
| F13 | 0.86 | 0.361 0.333 0.900 | 0.57 | Ga1 | 2.02 |
| F18 | 0.86 | 0.167 0.722 0.912 | 0.55 | Ga1 | 2.16 |
| F17 | 0.86 | 0.361 0.333 0.588 | 0.57 | Ga3 | 2.07 |
| F8 | 0.86 | 0.972 0.926 0.712 | 0.57 | Ga2 | 2.22 |
| F9 | 0.85 | 0.583 0.537 0.050 | 0.56 | Ga1 | 2.12 |
| F10 | 0.85 | 0.861 0.463 0.525 | 0.58 | Ga3 | 2.15 |
| F22 | 0.85 | 0.861 0.481 0.950 | 0.57 | Ga1 | 2.14 |
| F14 | 0.85 | 0.583 0.537 0.438 | 0.58 | Ga3 | 2.10 |
| F4 | 0.85 | 0.583 0.833 0.775 | 0.56 | Ga2 | 2.22 |
| F12 | 0.85 | 0.361 0.093 0.588 | 0.54 | Ga2 | 2.09 |
| F19 | 0.85 | 0.833 0.222 0.212 | 0.55 | Ga4 | 2.07 |
| F11 | 0.85 | 0.361 0.093 0.900 | 0.56 | Ga2 | 2.16 |
| F7 | 0.85 | 0.667 0.148 0.712 | 0.52 | Tl1 | 2.14 |
| F23 | 0.85 | 0.667 0.056 0.400 | 0.54 | Ga4 | 2.14 |
| F3 | 0.85 | 0.056 0.222 0.775 | 0.58 | Ga2 | 2.21 |
| F15 | 0.85 | 0.333 0.074 0.250 | 0.54 | Ga4 | 2.12 |
| F16 | 0.85 | 0.056 0.889 0.212 | 0.54 | Tl7 | 2.08 |
| F24 | 0.85 | 0.694 0.056 0.075 | 0.55 | Ga4 | 2.22 |
| F20 | 0.85 | 0.583 0.778 0.238 | 0.55 | Ga4 | 2.09 |
| Rh1 | 0.78 | 0.194 0.296 0.212 | 0.59 | F5 | 1.72 |
| Rh3 | 0.77 | 0.444 0.444 0.712 | 0.55 | F17 | 1.76 |
| Rh4 | 0.77 | 0.250 0.722 0.712 | 0.61 | F21 | 1.73 |
| Rh2 | 0.77 | 0.056 0.667 0.212 | 0.59 | F2 | 1.70 |

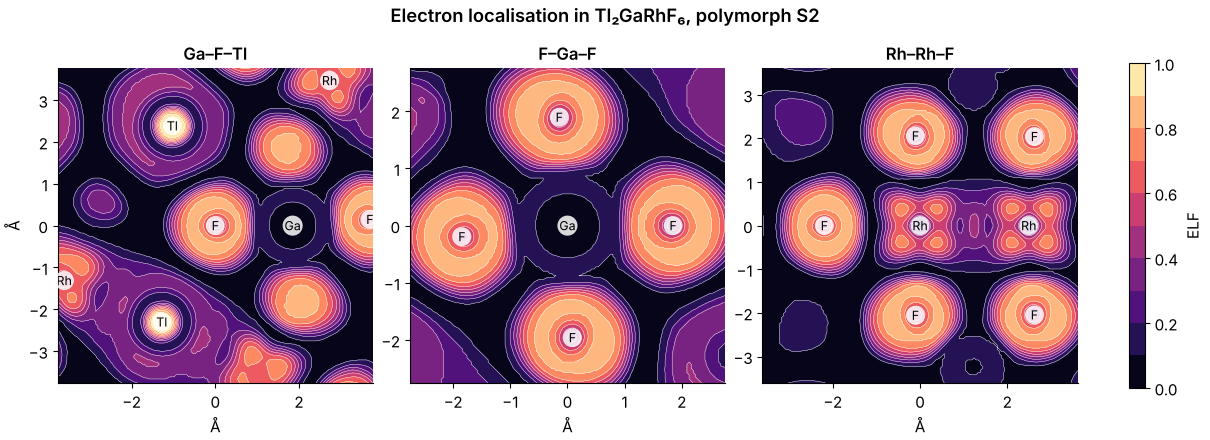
The electron localisation function of the valence electrons in planes through Ga–F–Tl, F–Ga–F and Rh–Rh–F. Atoms within 0.35 Å of a plane are labelled, and values inside their cores mean nothing. Any specks or ragged edges where the density is low are numerical noise.

VASP averages an electron's electrostatic energy in the smooth density over a small sphere round each nucleus. Between atoms of one element, a lower energy tends to bind the core electrons more tightly. It isn't a core level, which also feels exchange and correlation, and the true shape of the atom's own shells inside its sphere. So calculated core levels can split by more or less. These are VASP's values in eV, with the atoms in order of atomic number.

```
 average (electrostatic) potential at core
       1-120.4225       2-120.4803       3-119.7564       4-119.7810       5-120.4222
       6-120.4771       7-120.0537       8-119.5824       9-119.7696      10-119.9212
      11-119.2477      12-119.2412      13-120.4861      14-119.7686      15-120.0388
      16-120.1277      17-120.4841      18-120.5491      19-119.3553      20-119.0551
      21-120.5482      22-119.9203      23-119.5367      24-119.5340      25-118.4792
      26-117.9687      27-118.4782      28-117.9754      29-101.9378      30-101.5928
      31-102.0192      32-102.0193      33 -55.6861      34 -55.5854      35 -55.9528
      36 -55.7562      37 -55.6835      38 -55.9479      39 -55.5864      40 -56.0869
```

| Site | Energy at the core (eV) | Below the element's mean (eV) | Madelung potential of the Bader charges (V) | Of the nominal charges (V) |
| --- | --- | --- | --- | --- |
| Tl1 | -55.686 | -0.10 | -8.17 | -12.12 |
| Tl2 | -55.585 | -0.20 | -8.53 | -13.30 |
| Tl3 | -55.953 | +0.17 | -7.25 | -9.76 |
| Tl4 | -55.756 | -0.03 | -6.10 | +0.02 |
| Tl5 | -55.684 | -0.10 | -8.17 | -12.15 |
| Tl6 | -55.948 | +0.16 | -7.26 | -9.79 |
| Tl7 | -55.586 | -0.20 | -8.53 | -13.30 |
| Tl8 | -56.087 | +0.30 | -3.73 | +2.81 |
| Ga1 | -118.479 | +0.25 | -22.48 | -16.37 |
| Ga2 | -117.969 | -0.26 | -23.24 | -19.94 |
| Ga3 | -118.478 | +0.25 | -22.48 | -16.36 |
| Ga4 | -117.975 | -0.25 | -24.05 | -22.02 |
| Rh1 | -101.938 | +0.05 | -7.85 | -18.46 |
| Rh2 | -101.593 | -0.30 | -6.22 | -17.32 |
| Rh3 | -102.019 | +0.13 | -6.55 | -17.28 |
| Rh4 | -102.019 | +0.13 | -6.09 | -16.45 |
| F1 | -120.422 | +0.48 | +8.44 | +11.91 |
| F2 | -120.480 | +0.54 | +8.54 | +12.89 |
| F3 | -119.756 | -0.18 | +8.09 | +9.31 |
| F4 | -119.781 | -0.16 | +8.95 | +11.23 |
| F5 | -120.422 | +0.48 | +8.45 | +11.90 |
| F6 | -120.477 | +0.54 | +8.53 | +12.87 |
| F7 | -120.054 | +0.11 | +8.20 | +8.29 |
| F8 | -119.582 | -0.36 | +8.54 | +8.65 |
| F9 | -119.770 | -0.17 | +8.85 | +8.40 |
| F10 | -119.921 | -0.02 | +9.22 | +9.25 |
| F11 | -119.248 | -0.69 | +8.67 | +4.20 |
| F12 | -119.241 | -0.70 | +8.67 | +4.23 |
| F13 | -120.486 | +0.55 | +8.57 | +12.49 |
| F14 | -119.769 | -0.17 | +8.85 | +8.40 |
| F15 | -120.039 | +0.10 | +7.79 | +7.44 |
| F16 | -120.128 | +0.19 | +7.75 | +7.70 |
| F17 | -120.484 | +0.54 | +8.58 | +12.51 |
| F18 | -120.549 | +0.61 | +9.39 | +13.71 |
| F19 | -119.355 | -0.58 | +7.65 | +8.44 |
| F20 | -119.055 | -0.88 | +7.36 | +5.64 |
| F21 | -120.548 | +0.61 | +9.40 | +13.73 |
| F22 | -119.920 | -0.02 | +9.22 | +9.23 |
| F23 | -119.537 | -0.40 | +8.66 | +3.77 |
| F24 | -119.534 | -0.41 | +8.66 | +3.77 |

The Madelung potentials are Ewald sums over point charges at the other nuclei. A higher one binds electrons more tightly, but it leaves out the atom's own charge and the shapes of its neighbours, so it need not follow small shifts. Their energy, E = ½ Σ qV, is -5.29 eV per atom with the Bader charges and -7.13 with the nominal ones.

## Thermal expansion and heat capacity of polymorph S2

The phonons here are calculated in the learned interatomic potential that was used for the structure search.

A harmonic crystal doesn't expand. A real one does because its frequencies change with strain, so that straining it can lower the phonons' free energy at the cost of some elastic energy. Two routes are taken. The first expands to first order about the static structure, which gives every direction. The second finds the least of the free energy over several volumes, which also gives the bulk modulus against temperature, but it keeps the static shape of the cell at each volume. Neither includes the change of frequency that the phonons' own amplitudes bring.

### Polymorph S2

The structure (P1, 40 atoms) was taken from DFT and relaxed again in the learned potential, since phonons need a structure at rest in the forces that are used. Its volume went from 15.581 to 15.608 Å³ per atom, a change of 0.2%, and the furthest that an atom moved within the cell was 0.049 Å. The conventional cell is then a = 5.547, b = 8.639 and c = 13.042 Å, with α = 90.0°, β = 90.0° and γ = 87.4°.

The force constants come from moving each of the 40 atoms of the primitive cell by ±0.02 Å along three axes, in a supercell of 2800 atoms whose shortest repeat is 37.9 Å. On a mesh of 12×8×4 wave vectors, which avoids Γ, the frequencies reach 17.61 THz and average 6.96 THz. The lowest is 0.19 THz, so none is imaginary.

The mesh's modes are spread as follows, per atom of the crystal. Each mode is divided among the elements by their shares of its kinetic energy.

| Frequency (THz) | All | F | Ga | Rh | Tl |
| --- | --- | --- | --- | --- | --- |
| 0.00 to 0.59 | 0.0320 | 0.0026 | 0.0013 | 0.0017 | 0.0265 |
| 0.59 to 1.17 | 0.1980 | 0.0128 | 0.0066 | 0.0060 | 0.1726 |
| 1.17 to 1.76 | 0.2310 | 0.0274 | 0.0100 | 0.0132 | 0.1804 |
| 1.76 to 2.35 | 0.1961 | 0.0477 | 0.0133 | 0.0148 | 0.1204 |
| 2.35 to 2.93 | 0.1428 | 0.0728 | 0.0166 | 0.0139 | 0.0395 |
| 2.93 to 3.52 | 0.1326 | 0.0746 | 0.0230 | 0.0154 | 0.0196 |
| 3.52 to 4.11 | 0.1372 | 0.0875 | 0.0182 | 0.0201 | 0.0114 |
| 4.11 to 4.70 | 0.0990 | 0.0590 | 0.0092 | 0.0259 | 0.0047 |
| 4.70 to 5.28 | 0.1225 | 0.0776 | 0.0095 | 0.0326 | 0.0028 |
| 5.28 to 5.87 | 0.1062 | 0.0703 | 0.0102 | 0.0231 | 0.0027 |
| 5.87 to 6.46 | 0.1212 | 0.0836 | 0.0063 | 0.0235 | 0.0079 |
| 6.46 to 7.04 | 0.1068 | 0.0690 | 0.0116 | 0.0209 | 0.0054 |
| 7.04 to 7.63 | 0.1130 | 0.0679 | 0.0139 | 0.0286 | 0.0026 |
| 7.63 to 8.22 | 0.1849 | 0.1450 | 0.0270 | 0.0113 | 0.0016 |
| 8.22 to 8.80 | 0.1262 | 0.0963 | 0.0214 | 0.0077 | 0.0008 |
| 8.80 to 9.39 | 0.0969 | 0.0786 | 0.0131 | 0.0047 | 0.0004 |
| 9.39 to 9.98 | 0.0941 | 0.0800 | 0.0082 | 0.0057 | 0.0002 |
| 9.98 to 10.57 | 0.0813 | 0.0735 | 0.0036 | 0.0039 | 0.0002 |
| 10.57 to 11.15 | 0.0534 | 0.0466 | 0.0040 | 0.0028 | 0.0001 |
| 11.15 to 11.74 | 0.1027 | 0.0771 | 0.0164 | 0.0092 | 0.0001 |
| 11.74 to 12.33 | 0.0470 | 0.0412 | 0.0046 | 0.0012 | 0.0000 |
| 12.33 to 12.91 | 0.0112 | 0.0101 | 0.0002 | 0.0009 | 0.0000 |
| 12.91 to 13.50 | 0.0638 | 0.0562 | 0.0058 | 0.0018 | 0.0000 |
| 13.50 to 14.09 | 0.0500 | 0.0441 | 0.0006 | 0.0053 | 0.0000 |
| 14.09 to 14.67 | 0.0617 | 0.0480 | 0.0127 | 0.0009 | 0.0000 |
| 14.67 to 15.26 | 0.0397 | 0.0337 | 0.0052 | 0.0008 | 0.0000 |
| 15.26 to 15.85 | 0.0689 | 0.0607 | 0.0057 | 0.0025 | 0.0000 |
| 15.85 to 16.44 | 0.0983 | 0.0787 | 0.0194 | 0.0002 | 0.0000 |
| 16.44 to 17.02 | 0.0314 | 0.0289 | 0.0023 | 0.0002 | 0.0000 |
| 17.02 to 17.61 | 0.0500 | 0.0485 | 0.0002 | 0.0012 | 0.0000 |

#### Heat capacity and entropy

With x = hν/kT, a mode adds k·x²eˣ/(eˣ − 1)² to the heat capacity, k[x/(eˣ − 1) − ln(1 − e⁻ˣ)] to the entropy, and hν/2 + kT ln(1 − e⁻ˣ) to the free energy. These are averaged over the mesh, and given per atom. The mean square frequency is 70.82 THz², which corresponds to a Debye temperature of (h/k)·√(5⟨ν²⟩/3) = 521 K.

| T (K) | Free energy (meV) | Energy (meV) | Entropy (k) | Cv (k) | Cv (J/(g K)) |
| --- | --- | --- | --- | --- | --- |
| 0 | 43.18 | 43.18 | 0.0000 | 0.0000 | 0.0000 |
| 30 | 42.89 | 43.72 | 0.3215 | 0.5131 | 0.0614 |
| 40 | 42.54 | 44.24 | 0.4942 | 0.6926 | 0.0828 |
| 50 | 42.04 | 44.91 | 0.6665 | 0.8553 | 0.1023 |
| 75 | 40.15 | 47.15 | 1.0839 | 1.2196 | 0.1458 |
| 100 | 37.38 | 50.13 | 1.4787 | 1.5312 | 0.1831 |
| 125 | 33.80 | 53.71 | 1.8492 | 1.7899 | 0.2140 |
| 150 | 29.43 | 57.80 | 2.1948 | 1.9999 | 0.2391 |
| 200 | 18.61 | 67.12 | 2.8148 | 2.3028 | 0.2753 |
| 250 | 5.30 | 77.49 | 3.3511 | 2.4972 | 0.2986 |
| 300 | −10.17 | 88.55 | 3.8185 | 2.6247 | 0.3138 |
| 350 | −27.53 | 100.05 | 4.2300 | 2.7112 | 0.3242 |
| 400 | −46.56 | 111.87 | 4.5962 | 2.7718 | 0.3314 |
| 450 | −67.08 | 123.91 | 4.9253 | 2.8157 | 0.3367 |
| 500 | −88.95 | 136.12 | 5.2238 | 2.8483 | 0.3406 |
| 600 | −136.29 | 160.87 | 5.7473 | 2.8923 | 0.3458 |
| 700 | −187.79 | 185.92 | 6.1954 | 2.9198 | 0.3491 |
| 800 | −242.90 | 211.17 | 6.5865 | 2.9381 | 0.3513 |
| 900 | −301.18 | 236.54 | 6.9334 | 2.9508 | 0.3528 |
| 1000 | −362.29 | 262.01 | 7.2448 | 2.9600 | 0.3539 |

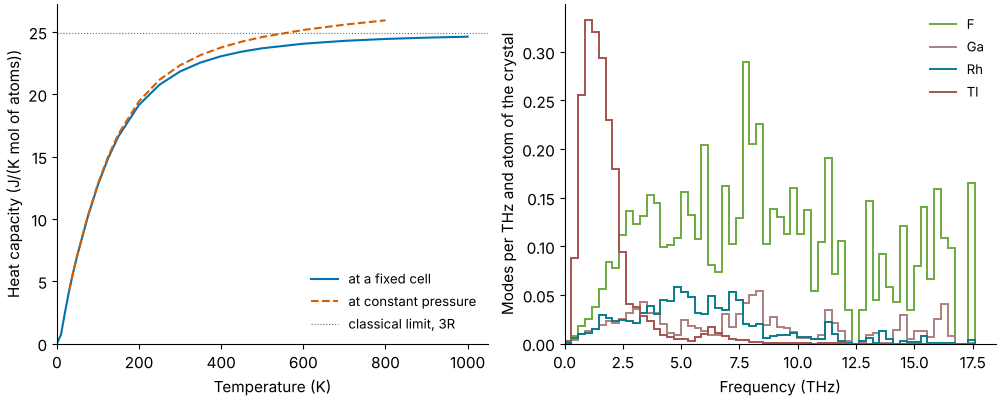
The lattice's heat capacity in S2 (left), and the density of the phonons from which it comes, divided among the elements by their shares of each mode's kinetic energy (right). The curve at constant pressure ends before the strain from warming passes 1.7% in the mean or 3% in one direction.

#### Stiffness

The cell was strained by ±0.6% in each of the six Voigt directions, with shears as engineering strains, and its atoms were relaxed each time. x, y and z are the Cartesian axes in which the conventional cell's unit vectors are a = (−1.000, 0.000, 0.000), b = (−0.046, −0.999, 0.000), c = (0.000, 0.000, 1.000). Stresses are in GPa, and positive in tension.

| Strain | xx | yy | zz | yz | xz | xy | Energy (meV/atom) | Largest shift (Å) |
| --- | --- | --- | --- | --- | --- | --- | --- | --- |
| +xx | 0.366 | 0.174 | 0.194 | 0.000 | 0.000 | 0.028 | 0.108 | 0.029 |
| −xx | −0.387 | −0.191 | −0.201 | 0.000 | 0.000 | −0.029 | 0.114 | 0.026 |
| +yy | 0.174 | 0.436 | 0.177 | 0.000 | 0.000 | 0.024 | 0.129 | 0.032 |
| −yy | −0.194 | −0.469 | −0.187 | 0.000 | 0.000 | −0.024 | 0.137 | 0.024 |
| +zz | 0.191 | 0.175 | 0.722 | 0.000 | 0.000 | −0.008 | 0.212 | 0.021 |
| −zz | −0.206 | −0.189 | −0.741 | 0.000 | 0.000 | 0.009 | 0.216 | 0.021 |
| +yz | −0.001 | 0.000 | −0.001 | 0.065 | 0.002 | −0.001 | 0.020 | 0.015 |
| −yz | 0.000 | 0.000 | −0.001 | −0.065 | −0.002 | 0.000 | 0.020 | 0.015 |
| +xz | −0.001 | −0.001 | −0.001 | 0.003 | 0.082 | −0.001 | 0.025 | 0.015 |
| −xz | −0.001 | −0.001 | −0.001 | −0.002 | −0.082 | −0.001 | 0.025 | 0.014 |
| +xy | 0.025 | 0.023 | −0.010 | 0.000 | 0.000 | 0.073 | 0.023 | 0.021 |
| −xy | −0.031 | −0.026 | 0.007 | 0.000 | 0.000 | −0.073 | 0.023 | 0.020 |

Each column of the stiffness is the difference between two such stresses over 0.012. So C₁₁ = (0.366 − (−0.387))/0.012 = 62.7 GPa. Making the matrix symmetric and giving it the relaxed structure's symmetry changes no entry by more than 0.2 GPa.

| C (GPa) | xx | yy | zz | yz | xz | xy |
| --- | --- | --- | --- | --- | --- | --- |
| xx | 62.7 | 30.5 | 33.0 | 0.0 | 0.0 | 4.7 |
| yy | 30.5 | 75.4 | 30.4 | 0.0 | 0.0 | 4.0 |
| zz | 33.0 | 30.4 | 121.9 | 0.0 | 0.0 | −1.5 |
| yz | 0.0 | 0.0 | 0.0 | 10.9 | 0.4 | 0.0 |
| xz | 0.0 | 0.0 | 0.0 | 0.4 | 13.6 | 0.0 |
| xy | 4.7 | 4.0 | −1.5 | 0.0 | 0.0 | 12.2 |

Its least eigenvalue is 10.8 GPa, so it resists every strain. Its inverse is the compliance S, and one over the sum of S's upper left nine entries is the static bulk modulus under even pressure, 45.4 GPa.

#### Grüneisen parameters

The force constants were calculated again in each of the twelve strained cells. A mode with eigenvector e and angular frequency ω then has γᵢ = −⟨e|∂D/∂εᵢ|e⟩/(2ω²) = −∂ln ω/∂εᵢ, where D is the dynamical matrix, and its volume parameter is the mean of γ along x, y and z. The optical modes at Γ are these. Each tensor is given the relaxed structure's symmetry, since a supercell can have less. Modes within 0.005 THz share their mean. No separate long-range electric term is added to the phonons, so the splitting of longitudinal from transverse optical modes is missing at Γ and rough near it.

| Mode | THz | Mostly | γ xx | γ yy | γ zz | γ volume |
| --- | --- | --- | --- | --- | --- | --- |
| 4 | 0.50 | Tl 93% | 4.06 | 4.33 | 2.20 | 3.53 |
| 5 | 0.75 | Tl 94% | 3.60 | 0.71 | 2.86 | 2.39 |
| 6 | 0.81 | Tl 92% | −0.72 | 2.36 | 4.61 | 2.08 |
| 7 | 0.86 | Tl 87% | 3.50 | 3.18 | 2.80 | 3.16 |
| 8 | 0.90 | Tl 94% | 6.68 | 2.88 | 4.36 | 4.64 |
| 9 | 0.98 | Tl 63% | 3.62 | 2.27 | 1.94 | 2.61 |
| 10 | 1.02 | Tl 87% | 2.12 | 0.34 | −0.21 | 0.75 |
| 11 | 1.22 | Tl 85% | 3.58 | 2.49 | 3.75 | 3.27 |
| 12 | 1.27 | Tl 79% | 1.41 | 1.05 | 1.95 | 1.47 |
| 13 | 1.33 | Tl 66% | 3.02 | 1.01 | 1.26 | 1.76 |
| 14 | 1.39 | Tl 77% | 3.21 | 1.77 | 4.05 | 3.01 |
| 15 | 1.40 | Tl 65% | 0.00 | −0.10 | 1.46 | 0.45 |
| 16 | 1.49 | Tl 86% | 2.22 | 2.97 | 2.45 | 2.55 |
| 17 | 1.55 | Tl 47% | 3.39 | 5.30 | 2.74 | 3.81 |
| 18 | 1.61 | Tl 75% | 2.17 | 0.42 | 4.04 | 2.21 |
| 19 | 1.62 | Tl 61% | 3.74 | 3.71 | 3.00 | 3.48 |
| 20 | 1.68 | Tl 69% | 2.90 | 3.89 | 1.98 | 2.92 |
| 21 | 1.76 | Tl 85% | 1.86 | 1.95 | 3.52 | 2.44 |
| 22 | 1.83 | Tl 84% | 1.71 | 2.19 | 3.02 | 2.31 |
| 23 | 1.93 | F 48% | 1.61 | 1.34 | 0.98 | 1.31 |
| 24 | 2.00 | Tl 75% | 2.16 | 2.03 | 2.62 | 2.27 |
| 25 | 2.12 | F 58% | 1.28 | −0.05 | 0.53 | 0.58 |
| 26 | 2.13 | Tl 87% | 1.53 | 1.23 | 2.80 | 1.85 |
| 27 | 2.20 | F 44% | 2.11 | 0.95 | 0.15 | 1.07 |
| 28 | 2.26 | Tl 92% | 2.22 | 1.86 | 1.98 | 2.02 |
| 29 | 2.42 | Tl 47% | 1.36 | 0.64 | 2.15 | 1.38 |
| 30 | 2.78 | F 45% | 1.50 | 1.34 | 1.84 | 1.56 |
| 31 | 2.78 | F 42% | 1.50 | 1.34 | 1.84 | 1.56 |
| 32 | 2.84 | F 71% | 1.46 | 1.18 | 1.65 | 1.43 |
| 33 | 2.92 | F 76% | 2.48 | −0.14 | 1.92 | 1.42 |
| 34 | 3.14 | F 57% | 1.72 | 1.49 | −0.03 | 1.06 |
| 35 | 3.20 | F 49% | 3.47 | 1.12 | 2.45 | 2.35 |
| 36 | 3.22 | F 45% | 1.18 | 0.94 | 2.27 | 1.46 |
| 37 | 3.41 | F 65% | 1.53 | 1.35 | 0.81 | 1.23 |
| 38 | 3.56 | F 60% | 1.16 | 1.40 | 0.43 | 1.00 |
| 39 | 3.68 | F 85% | 1.73 | 1.10 | 0.94 | 1.26 |
| 40 | 3.81 | F 79% | 1.78 | 1.23 | 0.72 | 1.24 |
| 41 | 3.88 | F 49% | 0.73 | 1.13 | 0.72 | 0.86 |
| 42 | 4.05 | F 78% | 3.23 | 3.70 | 1.33 | 2.75 |
| 43 | 4.06 | F 64% | 1.13 | 0.73 | 2.86 | 1.57 |
| 44 | 4.15 | F 63% | 1.28 | 1.78 | 0.59 | 1.22 |
| 45 | 4.24 | F 55% | 0.42 | 0.52 | 0.07 | 0.34 |
| 46 | 4.48 | F 59% | 0.96 | 0.78 | 0.85 | 0.86 |
| 47 | 4.78 | F 72% | 0.33 | 0.64 | 1.15 | 0.71 |
| 48 | 4.83 | F 52% | 0.55 | 0.51 | 1.35 | 0.80 |
| 49 | 4.89 | F 64% | 1.22 | 0.62 | 0.77 | 0.87 |
| 50 | 5.05 | F 60% | 0.56 | 1.39 | 0.66 | 0.87 |
| 51 | 5.06 | F 57% | 0.56 | 1.39 | 0.66 | 0.87 |
| 52 | 5.15 | F 48% | 1.26 | 1.22 | 0.95 | 1.15 |
| 53 | 5.32 | F 84% | 1.83 | 1.12 | 0.63 | 1.19 |
| 54 | 5.45 | F 76% | 0.31 | 0.51 | 0.08 | 0.30 |
| 55 | 5.60 | F 68% | 0.91 | 2.23 | 0.41 | 1.19 |
| 56 | 5.86 | F 47% | 0.88 | 1.13 | 0.95 | 0.99 |
| 57 | 5.92 | F 93% | 0.64 | 0.67 | 0.86 | 0.72 |
| 58 | 6.09 | F 61% | 0.81 | 1.41 | 0.66 | 0.96 |
| 59 | 6.16 | F 97% | 0.37 | 0.78 | 0.57 | 0.57 |
| 60 | 6.26 | Rh 41% | 1.25 | 0.64 | 0.65 | 0.84 |
| 61 | 6.52 | F 37% | 1.40 | 0.95 | 0.53 | 0.96 |
| 62 | 6.62 | F 72% | 1.00 | 1.08 | 0.77 | 0.95 |
| 63 | 6.76 | F 74% | 0.11 | 0.00 | 0.00 | 0.04 |
| 64 | 6.78 | F 42% | 1.09 | 1.25 | 0.65 | 1.00 |
| 65 | 7.03 | F 63% | 0.58 | 0.92 | 0.39 | 0.63 |
| 66 | 7.04 | F 77% | 0.52 | 0.15 | 0.52 | 0.40 |
| 67 | 7.25 | Rh 58% | 0.60 | 1.33 | 0.42 | 0.78 |
| 68 | 7.35 | F 63% | 0.64 | 0.47 | 0.02 | 0.38 |
| 69 | 7.50 | F 68% | 0.29 | 0.44 | 0.52 | 0.42 |
| 70 | 7.60 | F 97% | 0.28 | 0.30 | 0.50 | 0.36 |
| 71 | 7.61 | F 67% | 1.28 | 1.24 | 0.16 | 0.89 |
| 72 | 7.72 | F 91% | 0.34 | 0.63 | 0.30 | 0.42 |
| 73 | 7.82 | F 85% | 0.27 | 0.22 | 0.40 | 0.30 |
| 74 | 7.86 | F 75% | 0.00 | 0.31 | 0.38 | 0.23 |
| 75 | 7.95 | F 78% | 0.82 | 1.76 | −0.09 | 0.83 |
| 76 | 8.00 | F 94% | 0.48 | 0.46 | 0.65 | 0.53 |
| 77 | 8.06 | F 65% | 0.56 | 2.04 | 0.01 | 0.87 |
| 78 | 8.15 | F 55% | 0.50 | 0.14 | 0.25 | 0.30 |
| 79 | 8.25 | F 63% | 0.30 | 0.08 | 0.27 | 0.22 |
| 80 | 8.33 | F 86% | 0.20 | 0.05 | 0.52 | 0.26 |
| 81 | 8.53 | F 89% | 0.56 | 0.40 | 0.58 | 0.51 |
| 82 | 8.62 | F 71% | 0.16 | 0.33 | 0.75 | 0.41 |
| 83 | 8.81 | F 51% | 0.13 | 1.39 | 0.21 | 0.58 |
| 84 | 8.87 | F 74% | 0.43 | 0.18 | 0.46 | 0.35 |
| 85 | 9.03 | F 72% | 0.56 | 1.67 | 0.09 | 0.78 |
| 86 | 9.17 | F 82% | 1.36 | 1.01 | 0.67 | 1.01 |
| 87 | 9.36 | F 88% | 0.32 | 0.26 | 1.38 | 0.65 |
| 88 | 9.48 | F 88% | 0.19 | 0.21 | 0.91 | 0.43 |
| 89 | 9.73 | F 94% | 0.20 | 1.21 | 0.82 | 0.74 |
| 90 | 9.84 | F 93% | 0.38 | 0.29 | 1.43 | 0.70 |
| 91 | 10.22 | F 93% | 0.85 | 1.34 | 0.50 | 0.90 |
| 92 | 10.40 | F 92% | 0.13 | 0.40 | 0.88 | 0.47 |
| 93 | 10.42 | F 97% | 0.58 | 0.74 | 0.68 | 0.67 |
| 94 | 10.98 | F 81% | 0.23 | 0.42 | 1.23 | 0.63 |
| 95 | 11.05 | F 95% | 1.14 | 1.25 | 0.42 | 0.93 |
| 96 | 11.22 | F 88% | 0.33 | 0.19 | 1.20 | 0.57 |
| 97 | 11.30 | F 60% | 0.22 | 0.19 | 2.29 | 0.90 |
| 98 | 11.36 | F 80% | 0.48 | 0.82 | 1.14 | 0.81 |
| 99 | 11.57 | F 55% | 0.16 | 0.12 | 1.94 | 0.74 |
| 100 | 11.78 | F 88% | 0.41 | 0.65 | 0.87 | 0.64 |
| 101 | 12.07 | F 96% | 0.48 | 0.96 | 1.02 | 0.82 |
| 102 | 13.07 | F 89% | 0.63 | 0.13 | 1.21 | 0.66 |
| 103 | 13.13 | F 85% | 0.43 | 0.03 | 0.74 | 0.40 |
| 104 | 13.29 | F 92% | 0.42 | 0.07 | 0.95 | 0.48 |
| 105 | 13.57 | F 81% | 0.39 | 0.15 | 2.82 | 1.12 |
| 106 | 13.74 | F 100% | 0.37 | 0.14 | 2.53 | 1.01 |
| 107 | 14.42 | F 78% | 1.18 | 0.79 | 0.07 | 0.68 |
| 108 | 14.44 | F 74% | 0.59 | 0.41 | 0.95 | 0.65 |
| 109 | 14.53 | F 85% | 0.24 | 0.38 | 1.98 | 0.86 |
| 110 | 15.03 | F 82% | 0.78 | 1.39 | 0.61 | 0.93 |
| 111 | 15.41 | F 87% | 0.40 | 0.21 | 2.83 | 1.14 |
| 112 | 15.48 | F 92% | 0.22 | 0.13 | 2.03 | 0.79 |
| 113 | 15.88 | F 89% | 0.46 | 0.42 | 2.38 | 1.08 |
| 114 | 16.10 | F 72% | 0.42 | 0.34 | 0.61 | 0.46 |
| 115 | 16.10 | F 97% | 0.53 | 0.46 | 0.50 | 0.50 |
| 116 | 16.12 | F 73% | 0.67 | 0.22 | 0.23 | 0.37 |
| 117 | 16.36 | F 74% | 0.77 | 0.16 | 0.33 | 0.42 |
| 118 | 16.64 | F 99% | 0.41 | 0.69 | 0.53 | 0.54 |
| 119 | 17.45 | F 100% | 0.33 | 0.19 | 1.31 | 0.61 |
| 120 | 17.62 | F 93% | 0.27 | 0.11 | 1.36 | 0.58 |

Over the whole mesh, with the branches numbered by frequency at each wave vector:

| Branch | Range (THz) | Mean γ | Its standard deviation | Heat capacity at 300 K (k) | Mostly |
| --- | --- | --- | --- | --- | --- |
| 1 | 0.19 to 0.60 | 4.33 | 1.70 | 0.999 | Tl 86% |
| 2 | 0.24 to 0.73 | 4.33 | 1.82 | 0.999 | Tl 87% |
| 3 | 0.43 to 0.88 | 3.07 | 0.91 | 0.999 | Tl 87% |
| 4 | 0.52 to 0.96 | 3.52 | 1.20 | 0.999 | Tl 85% |
| 5 | 0.66 to 0.99 | 2.76 | 0.91 | 0.998 | Tl 87% |
| 6 | 0.72 to 1.05 | 2.60 | 0.64 | 0.998 | Tl 88% |
| 7 | 0.84 to 1.09 | 2.80 | 0.66 | 0.998 | Tl 89% |
| 8 | 0.89 to 1.15 | 2.25 | 0.54 | 0.998 | Tl 87% |
| 9 | 0.95 to 1.21 | 2.39 | 0.57 | 0.997 | Tl 86% |
| 10 | 1.07 to 1.28 | 2.40 | 0.69 | 0.997 | Tl 87% |
| 11 | 1.15 to 1.35 | 2.24 | 0.51 | 0.997 | Tl 84% |
| 12 | 1.24 to 1.41 | 2.37 | 0.60 | 0.996 | Tl 82% |
| 13 | 1.30 to 1.48 | 2.24 | 0.61 | 0.996 | Tl 80% |
| 14 | 1.37 to 1.59 | 1.92 | 0.47 | 0.996 | Tl 77% |
| 15 | 1.43 to 1.62 | 1.85 | 0.32 | 0.995 | Tl 76% |
| 16 | 1.49 to 1.68 | 1.84 | 0.39 | 0.995 | Tl 73% |
| 17 | 1.55 to 1.77 | 1.81 | 0.45 | 0.994 | Tl 74% |
| 18 | 1.61 to 1.82 | 1.70 | 0.37 | 0.994 | Tl 72% |
| 19 | 1.62 to 1.86 | 1.64 | 0.36 | 0.993 | Tl 65% |
| 20 | 1.68 to 1.95 | 1.65 | 0.40 | 0.993 | Tl 63% |
| 21 | 1.74 to 2.01 | 1.83 | 0.46 | 0.992 | Tl 64% |
| 22 | 1.81 to 2.06 | 1.84 | 0.46 | 0.992 | Tl 67% |
| 23 | 1.95 to 2.12 | 1.76 | 0.41 | 0.991 | Tl 63% |
| 24 | 1.99 to 2.21 | 1.69 | 0.35 | 0.991 | Tl 61% |
| 25 | 2.07 to 2.36 | 1.55 | 0.37 | 0.990 | Tl 58% |
| 26 | 2.13 to 2.40 | 1.63 | 0.29 | 0.989 | Tl 56% |
| 27 | 2.25 to 2.49 | 1.68 | 0.31 | 0.988 | Tl 50% |
| 28 | 2.27 to 2.54 | 1.48 | 0.31 | 0.987 | F 43% |
| 29 | 2.43 to 2.66 | 1.41 | 0.21 | 0.986 | F 50% |
| 30 | 2.57 to 2.76 | 1.46 | 0.29 | 0.985 | F 53% |
| 31 | 2.67 to 2.87 | 1.49 | 0.34 | 0.983 | F 62% |
| 32 | 2.78 to 2.96 | 1.61 | 0.39 | 0.982 | F 60% |
| 33 | 2.91 to 3.07 | 1.71 | 0.31 | 0.981 | F 60% |
| 34 | 3.03 to 3.24 | 1.68 | 0.22 | 0.980 | F 55% |
| 35 | 3.12 to 3.31 | 1.39 | 0.33 | 0.978 | F 54% |
| 36 | 3.19 to 3.39 | 1.25 | 0.26 | 0.977 | F 56% |
| 37 | 3.32 to 3.49 | 1.22 | 0.22 | 0.975 | F 56% |
| 38 | 3.46 to 3.63 | 1.32 | 0.23 | 0.973 | F 59% |
| 39 | 3.58 to 3.78 | 1.22 | 0.13 | 0.972 | F 58% |
| 40 | 3.70 to 3.86 | 1.37 | 0.19 | 0.970 | F 66% |
| 41 | 3.74 to 3.97 | 1.36 | 0.21 | 0.969 | F 68% |
| 42 | 3.85 to 4.06 | 1.61 | 0.39 | 0.967 | F 68% |
| 43 | 3.95 to 4.25 | 1.39 | 0.32 | 0.965 | F 60% |
| 44 | 4.06 to 4.34 | 1.27 | 0.41 | 0.963 | F 59% |
| 45 | 4.17 to 4.47 | 0.77 | 0.26 | 0.961 | F 56% |
| 46 | 4.41 to 4.65 | 1.14 | 0.27 | 0.958 | F 59% |
| 47 | 4.60 to 4.77 | 0.79 | 0.12 | 0.955 | F 64% |
| 48 | 4.68 to 4.97 | 1.02 | 0.22 | 0.953 | F 60% |
| 49 | 4.76 to 5.10 | 1.15 | 0.29 | 0.950 | F 60% |
| 50 | 5.02 to 5.23 | 0.92 | 0.16 | 0.946 | F 65% |
| 51 | 5.10 to 5.26 | 0.87 | 0.17 | 0.945 | F 66% |
| 52 | 5.18 to 5.36 | 1.03 | 0.21 | 0.943 | F 68% |
| 53 | 5.32 to 5.44 | 0.96 | 0.14 | 0.940 | F 65% |
| 54 | 5.36 to 5.55 | 0.60 | 0.16 | 0.939 | F 65% |
| 55 | 5.60 to 5.77 | 1.00 | 0.24 | 0.933 | F 65% |
| 56 | 5.76 to 5.95 | 0.93 | 0.19 | 0.930 | F 68% |
| 57 | 5.81 to 6.00 | 0.85 | 0.19 | 0.929 | F 83% |
| 58 | 5.93 to 6.14 | 1.03 | 0.22 | 0.926 | F 71% |
| 59 | 6.08 to 6.20 | 0.66 | 0.17 | 0.924 | F 87% |
| 60 | 6.14 to 6.40 | 1.04 | 0.27 | 0.920 | F 52% |
| 61 | 6.32 to 6.54 | 0.76 | 0.13 | 0.916 | F 44% |
| 62 | 6.41 to 6.79 | 0.81 | 0.21 | 0.911 | F 66% |
| 63 | 6.59 to 6.87 | 0.52 | 0.32 | 0.908 | F 66% |
| 64 | 6.77 to 6.98 | 0.53 | 0.25 | 0.905 | F 66% |
| 65 | 6.83 to 7.10 | 0.57 | 0.24 | 0.902 | F 67% |
| 66 | 7.01 to 7.28 | 0.62 | 0.18 | 0.898 | F 60% |
| 67 | 7.15 to 7.37 | 0.66 | 0.14 | 0.895 | F 56% |
| 68 | 7.31 to 7.57 | 0.59 | 0.17 | 0.891 | F 59% |
| 69 | 7.43 to 7.66 | 0.46 | 0.13 | 0.887 | F 62% |
| 70 | 7.53 to 7.69 | 0.45 | 0.26 | 0.885 | F 62% |
| 71 | 7.61 to 7.76 | 0.37 | 0.15 | 0.882 | F 85% |
| 72 | 7.67 to 7.83 | 0.34 | 0.07 | 0.880 | F 88% |
| 73 | 7.77 to 7.93 | 0.37 | 0.06 | 0.878 | F 83% |
| 74 | 7.80 to 8.05 | 0.53 | 0.15 | 0.876 | F 80% |
| 75 | 7.88 to 8.19 | 0.52 | 0.23 | 0.873 | F 75% |
| 76 | 8.01 to 8.24 | 0.40 | 0.18 | 0.871 | F 76% |
| 77 | 8.07 to 8.31 | 0.52 | 0.20 | 0.868 | F 69% |
| 78 | 8.14 to 8.33 | 0.39 | 0.12 | 0.867 | F 70% |
| 79 | 8.23 to 8.41 | 0.42 | 0.10 | 0.865 | F 74% |
| 80 | 8.33 to 8.48 | 0.47 | 0.13 | 0.862 | F 79% |
| 81 | 8.45 to 8.60 | 0.44 | 0.07 | 0.859 | F 82% |
| 82 | 8.52 to 8.87 | 0.54 | 0.10 | 0.855 | F 79% |
| 83 | 8.80 to 9.06 | 0.63 | 0.11 | 0.847 | F 77% |
| 84 | 8.87 to 9.16 | 0.66 | 0.15 | 0.845 | F 81% |
| 85 | 9.04 to 9.34 | 0.65 | 0.17 | 0.838 | F 82% |
| 86 | 9.11 to 9.45 | 0.87 | 0.20 | 0.834 | F 85% |
| 87 | 9.36 to 9.71 | 0.64 | 0.09 | 0.826 | F 79% |
| 88 | 9.50 to 9.79 | 0.64 | 0.07 | 0.823 | F 87% |
| 89 | 9.70 to 10.04 | 0.68 | 0.05 | 0.817 | F 86% |
| 90 | 9.77 to 10.11 | 0.72 | 0.07 | 0.814 | F 89% |
| 91 | 9.90 to 10.29 | 0.76 | 0.10 | 0.807 | F 89% |
| 92 | 10.15 to 10.42 | 0.57 | 0.05 | 0.800 | F 92% |
| 93 | 10.27 to 10.59 | 0.61 | 0.06 | 0.795 | F 91% |
| 94 | 10.66 to 10.97 | 0.61 | 0.07 | 0.783 | F 85% |
| 95 | 11.00 to 11.12 | 0.83 | 0.11 | 0.775 | F 89% |
| 96 | 11.15 to 11.27 | 0.73 | 0.09 | 0.770 | F 84% |
| 97 | 11.24 to 11.38 | 0.80 | 0.07 | 0.767 | F 73% |
| 98 | 11.28 to 11.55 | 0.86 | 0.06 | 0.764 | F 74% |
| 99 | 11.42 to 11.82 | 0.73 | 0.03 | 0.757 | F 64% |
| 100 | 11.68 to 11.88 | 0.71 | 0.05 | 0.750 | F 87% |
| 101 | 11.84 to 12.19 | 0.79 | 0.03 | 0.742 | F 91% |
| 102 | 12.79 to 13.09 | 0.71 | 0.03 | 0.708 | F 91% |
| 103 | 12.92 to 13.17 | 0.66 | 0.06 | 0.704 | F 94% |
| 104 | 13.15 to 13.49 | 0.37 | 0.03 | 0.696 | F 80% |
| 105 | 13.59 to 13.65 | 1.08 | 0.02 | 0.683 | F 85% |
| 106 | 13.74 to 13.85 | 1.00 | 0.01 | 0.676 | F 92% |
| 107 | 14.24 to 14.51 | 0.69 | 0.01 | 0.656 | F 76% |
| 108 | 14.45 to 14.62 | 0.73 | 0.05 | 0.649 | F 78% |
| 109 | 14.56 to 15.02 | 0.80 | 0.04 | 0.642 | F 83% |
| 110 | 15.02 to 15.36 | 0.81 | 0.05 | 0.627 | F 85% |
| 111 | 15.08 to 15.50 | 0.93 | 0.15 | 0.619 | F 86% |
| 112 | 15.42 to 15.57 | 1.05 | 0.13 | 0.614 | F 88% |
| 113 | 15.62 to 15.95 | 1.14 | 0.06 | 0.605 | F 90% |
| 114 | 15.93 to 16.10 | 0.49 | 0.02 | 0.595 | F 76% |
| 115 | 16.08 to 16.17 | 0.48 | 0.02 | 0.592 | F 96% |
| 116 | 16.14 to 16.37 | 0.36 | 0.03 | 0.585 | F 72% |
| 117 | 16.29 to 16.52 | 0.37 | 0.03 | 0.581 | F 74% |
| 118 | 16.49 to 16.67 | 0.55 | 0.02 | 0.574 | F 96% |
| 119 | 17.39 to 17.49 | 0.59 | 0.01 | 0.543 | F 99% |
| 120 | 17.44 to 17.61 | 0.57 | 0.01 | 0.541 | F 95% |

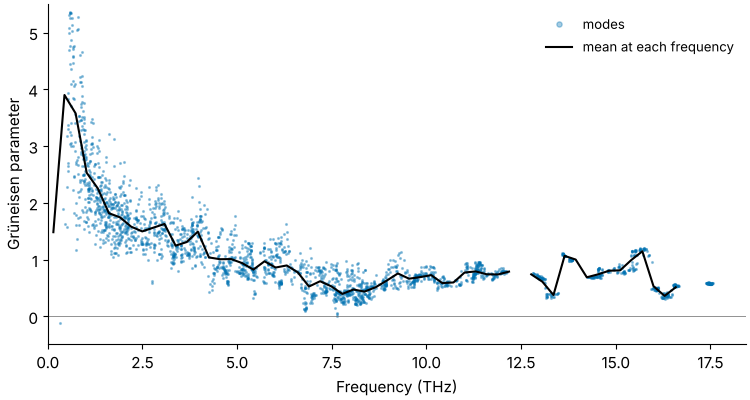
The volume Grüneisen parameters of 2,500 modes of S2 picked at random from the mesh, of which 13 lie outside the plot. A positive one softens as the crystal swells. Modes with a negative one hold 0.0% of the heat capacity at 300 K.

#### Expansion to first order

Warming at a fixed cell builds up a thermal pressure, positive in compression, whose slope with temperature is Σ c·γᵢ/V over the modes, where c is a mode's heat capacity. Letting the cell yield turns that into α = S·Σ c·γ/V. At 300 K, Cv = 2.6247 k per atom and V = 15.608 Å³ per atom, so Cv/V = 2.3218 MPa/K.

| Direction | γ, weighted by heat capacity | Thermal pressure's slope (MPa/K) | α (10⁻⁶/K) |
| --- | --- | --- | --- |
| xx | 1.244 | 2.889 | 32.82 |
| yy | 1.154 | 2.680 | 19.22 |
| zz | 1.263 | 2.933 | 10.14 |
| yz | 0.000 | 0.000 | 0.00 |
| xz | 0.000 | 0.000 | 0.00 |
| xy | −0.008 | −0.018 | −19.37 |

The first three add up to a volume coefficient of 62.2×10⁻⁶/K, and the shears are engineering strains. The tensor's principal values are 10.1, 14.2, 37.9×10⁻⁶/K. Zero-point motion alone swells the static cell by 0.71% in volume. The heat capacity at constant pressure adds T·V·α·C·α, which is 0.0598 k per atom at 300 K.

| T (K) | γ = αBV/Cv | α along a (10⁻⁶/K) | along b | along c | α volume | Volume over the static one (%) | Cp (J/(K mol of atoms)) |
| --- | --- | --- | --- | --- | --- | --- | --- |
| 30 | 2.408 | 14.00 | 6.65 | 2.64 | 24.06 | 0.741 | 4.274 |
| 40 | 2.206 | 17.45 | 8.00 | 3.43 | 29.75 | 0.768 | 5.774 |
| 50 | 2.052 | 20.14 | 9.14 | 3.98 | 34.18 | 0.800 | 7.138 |
| 75 | 1.772 | 24.69 | 11.59 | 4.84 | 42.07 | 0.896 | 10.198 |
| 100 | 1.590 | 27.37 | 13.50 | 5.59 | 47.41 | 1.008 | 12.829 |
| 125 | 1.472 | 29.07 | 14.92 | 6.38 | 51.29 | 1.132 | 15.024 |
| 150 | 1.392 | 30.20 | 15.94 | 7.16 | 54.21 | 1.264 | 16.818 |
| 200 | 1.298 | 31.58 | 17.22 | 8.50 | 58.18 | 1.546 | 19.437 |
| 250 | 1.247 | 32.35 | 17.93 | 9.47 | 60.62 | 1.843 | 21.157 |
| 300 | 1.217 | 32.82 | 18.36 | 10.14 | 62.18 | 2.151 | 22.320 |
| 350 | 1.198 | 33.13 | 18.63 | 10.62 | 63.23 | 2.464 | 23.142 |
| 400 | 1.185 | 33.34 | 18.81 | 10.96 | 63.96 | 2.782 | 23.748 |
| 450 | 1.176 | 33.49 | 18.94 | 11.21 | 64.49 | 3.104 | 24.214 |
| 500 | 1.170 | 33.60 | 19.04 | 11.40 | 64.88 | 3.427 | 24.585 |
| 600 | 1.161 | 33.75 | 19.16 | 11.65 | 65.40 | 4.079 | 25.150 |
| 700 | 1.156 | 33.84 | 19.24 | 11.81 | 65.72 | 4.734 | 25.576 |
| 800 | 1.153 | 33.90 | 19.29 | 11.92 | 65.94 | 5.393 | 25.923 |

Under 30 K the mesh is too coarse for the few modes that count. By 900 K the strain from warming has passed 1.7% in the mean or 3% in one direction, and a theory of first order gives no value.

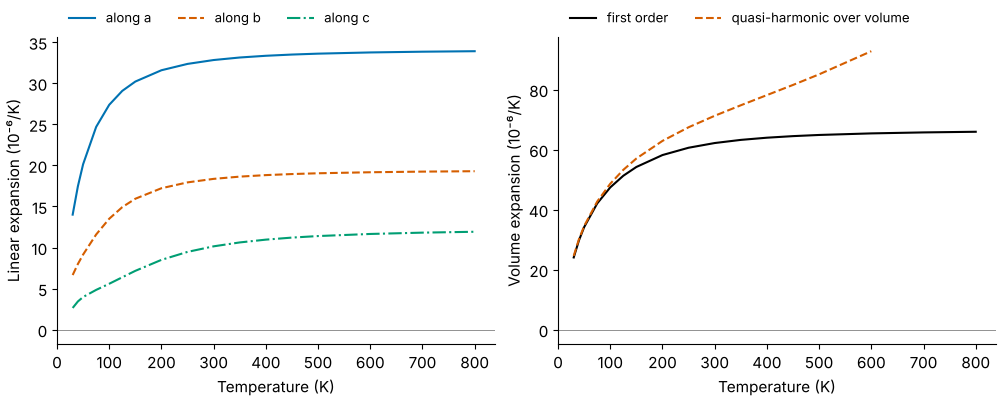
The coefficients of thermal expansion of S2, along the conventional cell's axes to first order (left) and of its volume (right). The first-order curves end before the strain from warming passes 1.7% in the mean or 3% in one direction. The quasi-harmonic curve ends where its least free energy leaves the volumes in the fit, or at 1,000 K.

#### The quasi-harmonic approximation over volume

At each of these volumes the cell's shape and the atoms were relaxed in the static potential, and the phonons were calculated again. Energies are in meV per atom, the static one being measured from the static minimum.

| Change (%) | Volume (Å³/atom) | Static energy | Static pressure (GPa) | Lowest mode (THz) | Mean (THz) | Phonons' free energy at 0 K | 300 K | 600 K | 900 K | In the fit |
| --- | --- | --- | --- | --- | --- | --- | --- | --- | --- | --- |
| −3.5 | 15.061 | 3.03 | 1.861 | 0.20 | 7.150 | 44.36 | −6.86 | −130.07 | −291.96 | yes |
| −2.0 | 15.295 | 0.95 | 1.002 | 0.20 | 7.064 | 43.82 | −8.35 | −132.86 | −296.10 | yes |
| −1.0 | 15.452 | 0.23 | 0.479 | 0.20 | 7.013 | 43.51 | −9.18 | −134.40 | −298.39 | yes |
| 0.0 | 15.608 | 0.00 | 0.000 | 0.20 | 6.960 | 43.18 | −10.17 | −136.28 | −301.18 | yes |
| 1.0 | 15.764 | 0.21 | −0.432 | 0.19 | 6.912 | 42.88 | −11.06 | −137.98 | −303.70 | yes |
| 2.0 | 15.920 | 0.83 | −0.838 | 0.19 | 6.866 | 42.59 | −11.96 | −139.68 | −306.21 | yes |
| 3.5 | 16.154 | 2.47 | −1.387 | 0.18 | 6.798 | 42.17 | −13.36 | −142.35 | −310.18 | yes |
| 5.0 | 16.388 | 4.86 | −1.881 | 0.17 | 6.733 | 41.77 | −14.77 | −145.06 | −314.21 | yes |
| 7.0 | 16.700 | 9.10 | −2.458 | 0.13i | 6.652 | 41.27 | −16.16 | −147.47 | −317.59 | no |
| 9.5 | 17.090 | 15.86 | −3.073 | 0.34i | 6.555 | 40.68 | −16.47 | −147.23 | −316.59 | no |

Modes that are imaginary or under 0.1 THz are left out of the sums, and take their entropy with them. So the fit uses the longest run of volumes round the static one in which a real lowest mode keeps a third of its frequency, the share that is left out changes by under 0.05%, the cell relaxed, and the results lie on smooth curves.

The static energy is fitted by a third-order Birch–Murnaghan curve, which gives the calculated pressures within 0.02 GPa, and the phonons' free energy by a parabola, which misses it at 300 K by at most 0.064 meV per atom. Their sum F is least at the equilibrium volume. There B = V·∂²F/∂V², α = (∂s/∂V)/B with s the entropy, and Cp = Cv + T·V·B·α².

| T (K) | Volume (Å³/atom) | B (GPa) | α volume (10⁻⁶/K) | The same to first order | Cp (J/(K mol of atoms)) |
| --- | --- | --- | --- | --- | --- |
| 0 | 15.7187 | 44.8 | 0.0 | 0.0 | 0.000 |
| 50 | 15.7336 | 44.2 | 34.5 | 34.2 | 7.199 |
| 75 | 15.7489 | 43.8 | 42.7 | 42.1 | 10.265 |
| 100 | 15.7671 | 43.3 | 48.6 | 47.4 | 12.903 |
| 125 | 15.7870 | 42.8 | 53.3 | 51.3 | 15.105 |
| 150 | 15.8089 | 42.2 | 57.0 | 54.2 | 16.904 |
| 200 | 15.8563 | 41.2 | 62.9 | 58.2 | 19.537 |
| 250 | 15.9084 | 40.1 | 67.4 | 60.6 | 21.274 |
| 300 | 15.9634 | 38.9 | 71.3 | 62.2 | 22.463 |
| 350 | 16.0218 | 37.8 | 74.8 | 63.2 | 23.319 |
| 400 | 16.0835 | 36.6 | 78.2 | 64.0 | 23.971 |
| 450 | 16.1475 | 35.4 | 81.5 | 64.5 | 24.495 |
| 500 | 16.2152 | 34.2 | 85.1 | 64.9 | 24.939 |
| 600 | 16.3598 | 31.7 | 92.8 | 65.4 | 25.703 |

By 700 K the least free energy has left the volumes in the fit, and no value is given.

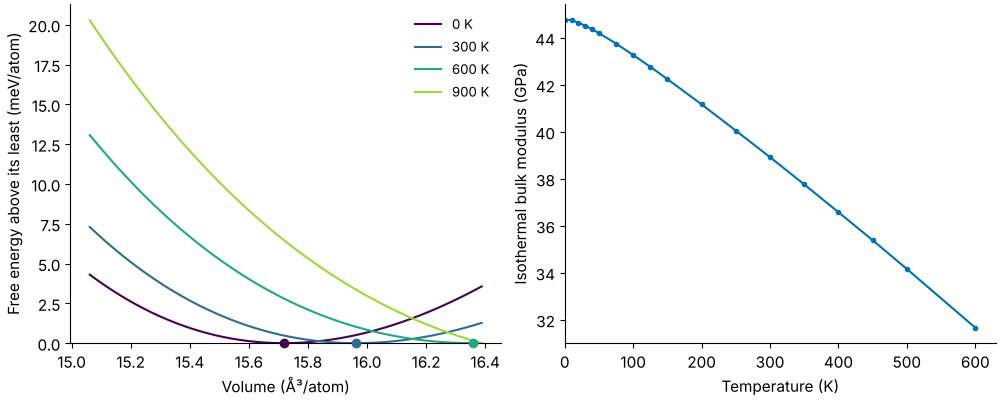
The fitted quasi-harmonic free energy of S2 against volume, each curve measured from its own lowest value, with a dot on each minimum that lies inside the range (left). The bulk modulus is the curvature at the minimum (right).

#### Error bars

The first-order calculation was repeated with a supercell of 1120 atoms, a mesh of 8×6×4 and strains of ±1.0%. Its lowest mode is 0.24 THz. At 300 K the two runs give the following.

| Run | α along a (10⁻⁶/K) | along b | along c | α volume | γ = αBV/Cv | Static B (GPa) | Cp (J/(K mol of atoms)) | Entropy (J/(K mol of atoms)) |
| --- | --- | --- | --- | --- | --- | --- | --- | --- |
| Main | 32.82 | 18.36 | 10.14 | 62.18 | 1.22 | 45.44 | 22.32 | 31.75 |
| Repeated | 31.78 | 20.26 | 9.20 | 63.32 | 1.24 | 45.45 | 22.36 | 31.75 |

The fit over volume was repeated without an outer volume.

| Fit | B (GPa) | α volume (10⁻⁶/K) |
| --- | --- | --- |
| All volumes | 38.92 | 71.27 |
| Without the smallest | 38.17 | 72.84 |
| Without the largest | 39.15 | 69.90 |

| Value | Source | Arithmetic | Change |
| --- | --- | --- | --- |
| Volume expansion, first order (10⁻⁶/K) | supercell, mesh and strain | 63.32 − 62.18 | 1.14 |
| Volume expansion, first order (10⁻⁶/K) | the two theories | 71.27 − 62.18 | 9.09 |
| Volume expansion, quasi-harmonic over volume (10⁻⁶/K) | the two theories | 62.18 − 71.27 | −9.09 |
| Volume expansion, quasi-harmonic over volume (10⁻⁶/K) | the fit's range | 72.84 − 71.27 | 1.57 |
| Grüneisen parameter, αBV/Cv | supercell, mesh and strain | 1.24 − 1.22 | 0.02 |
| Grüneisen parameter, αBV/Cv | the two theories | 9.09 × 0.0196, which is BV/Cv in 10⁶ K | 0.18 |
| Cp (J/(K mol of atoms)) | supercell, mesh and strain | 22.36 − 22.32 | 0.04 |
| Cp (J/(K mol of atoms)) | the expansion's bar | 2 × 9.16/62.18 × 0.50, which is Cp − Cv | 0.15 |
| Vibrational entropy (J/(K mol of atoms)) | supercell, mesh and strain | 31.75 − 31.75 | 0.00 |
| Static bulk modulus (GPa) | supercell, mesh and strain | 45.45 − 45.44 | 0.01 |
| Bulk modulus, quasi-harmonic over volume (GPa) | the fit's range | 38.17 − 38.92 | −0.75 |

A value's bar is the root of the sum of the squares of its changes, and at least one in the last place that is printed.

### The polymorph's values

| At 300 K | Value | Error bar | The bar covers |
| --- | --- | --- | --- |
| Volume expansion, first order (10⁻⁶/K) | 62.2 | ±9.2 | supercell, mesh and strain; the two theories |
| Volume expansion, quasi-harmonic over volume (10⁻⁶/K) | 71.3 | ±9.2 | the two theories; the fit's range |
| Grüneisen parameter, αBV/Cv | 1.22 | ±0.18 | supercell, mesh and strain; the two theories |
| Cp (J/(K mol of atoms)) | 22.32 | ±0.16 | supercell, mesh and strain; the expansion's bar |
| Vibrational entropy (J/(K mol of atoms)) | 31.75 | ±0.01 | supercell, mesh and strain |
| Static bulk modulus (GPa) | 45.4 | ±0.1 | supercell, mesh and strain |
| Bulk modulus, quasi-harmonic over volume (GPa) | 38.9 | ±0.8 | the fit's range |
| Cp (J/(g K)) | 0.321 | ±0.002 | supercell, mesh and strain; the expansion's bar |
| Debye temperature of the hot limit, from the mean square frequency (K) | 521 | not calculated | nothing |

The linear expansion of S2 at 300 K, to first order and in 10⁻⁶/K, is:

| Run | Along a | Along b | Along c | Least principal value | Middle | Greatest |
| --- | --- | --- | --- | --- | --- | --- |
| Main | 32.8 | 18.4 | 10.1 | 10.1 | 14.2 | 37.9 |
| Repeated with other settings | 31.8 | 20.3 | 9.2 | 3.6 | 9.2 | 50.6 |

As a test, six supercells were drawn from the harmonic phonons' own distribution of displacements, with zero-point motion. This is the rms force that the harmonic constants miss in them, as a share of the whole, at the first of 100, 300 and 600 K where it passes 40%. The test's supercell is smaller than the phonons', and has harmonic constants of its own. A large share need not shift an element's mean frequency much.

| T (K) | All atoms of S2 | F | Ga | Rh | Tl |
| --- | --- | --- | --- | --- | --- |
| 600 | 45% | 47% | 39% | 31% | 59% |

No bar covers anharmonicity beyond the quasi-harmonic level or the functional's error. Over all directions, the two runs' linear expansions of S2 differ by up to 14.5 × 10⁻⁶/K, or 52% of the range of the main run's principal values, so the anisotropy isn't resolved. In S2 45% of the rms force at 600 K isn't harmonic, so its values at that temperature and above are rough. No separate long-range electric term is added to the phonons, so the splitting of longitudinal from transverse optical modes is missing at Γ and rough near it. Values above room temperature assume that the phase survives.

## Inelastic neutron scattering of polymorph S2

The phonons here are calculated in the learned interatomic potential that was used for the structure search.

A neutron that creates a phonon loses that phonon's energy, so the scattering at each momentum transfer Q maps the spectrum. For one mode of angular frequency ω and eigenvector e, the strength is |Σ b·exp(−Q·U·Q/2)·(Q·e)/√m|²·(n + 1)·ħ/(2ω). Σ runs over the primitive cell's N atoms, b is the natural element's coherent scattering length in pymatgen's table, U the atom's mean square displacement, m its mass and n the mode's occupation. The dynamical matrix is taken at Q with the atoms' positions in its phases, so e already holds the phase factor through which the atoms interfere. S(Q, E) is the sum of the strengths in an energy bin, averaged over the directions of Q, and divided by N and by the bin's width. Modes under 0.1 THz are left out.

### Polymorph S2

The phonons are the learned potential's, from a supercell of 2800 atoms. In each of 40 shells of Q, 0.25 1/Å thick, 100 vectors were drawn at random. The table gives S(Q, E) in thousandths of fm² per meV and atom, averaged over ranges of Q in 1/Å. Empty rows are skipped. Below the optical modes the scattering comes from few of the vectors, and is the least sure. Warming fills the low modes, but its thermal factor also weakens every one-phonon line, so the warm spectrum can lie under the cold one at high energies.

| Energy (meV) | 20 K, Q 0 to 2 | 20 K, Q 2 to 4 | 20 K, Q 4 to 6 | 20 K, Q 6 to 8 | 20 K, Q 8 to 10 | 300 K, Q 2 to 10 |
| --- | --- | --- | --- | --- | --- | --- |
| 0.0 to 1.9 | 0.6 | 13.9 | 36.5 | 54.6 | 88.4 | 247.4 |
| 1.9 to 3.8 | 8.5 | 92.3 | 237.1 | 413.5 | 608.8 | 911.0 |
| 3.8 to 5.7 | 6.2 | 65.0 | 172.4 | 290.6 | 443.0 | 527.8 |
| 5.7 to 7.6 | 5.3 | 56.6 | 140.3 | 261.6 | 376.2 | 378.5 |
| 7.6 to 9.5 | 4.3 | 44.8 | 107.7 | 190.8 | 274.3 | 240.7 |
| 9.5 to 11.4 | 3.7 | 37.0 | 90.0 | 162.2 | 201.2 | 165.4 |
| 11.4 to 13.3 | 4.1 | 36.1 | 88.4 | 161.0 | 208.4 | 150.6 |
| 13.3 to 15.1 | 3.4 | 28.7 | 70.5 | 134.1 | 171.9 | 117.4 |
| 15.1 to 17.0 | 2.8 | 29.9 | 72.0 | 130.4 | 171.4 | 103.0 |
| 17.0 to 18.9 | 1.8 | 17.3 | 39.8 | 76.7 | 95.1 | 58.4 |
| 18.9 to 20.8 | 1.6 | 16.0 | 36.9 | 68.0 | 89.4 | 51.1 |
| 20.8 to 22.7 | 2.3 | 25.3 | 58.2 | 102.5 | 143.9 | 73.7 |
| 22.7 to 24.6 | 1.2 | 13.0 | 32.7 | 54.8 | 76.9 | 34.8 |
| 24.6 to 26.5 | 1.7 | 15.0 | 37.4 | 66.7 | 88.3 | 39.2 |
| 26.5 to 28.4 | 1.5 | 10.6 | 26.9 | 47.7 | 68.4 | 28.0 |
| 28.4 to 30.3 | 1.7 | 11.3 | 28.2 | 48.4 | 69.7 | 29.0 |
| 30.3 to 32.2 | 2.7 | 14.6 | 38.5 | 70.1 | 97.0 | 37.7 |
| 32.2 to 34.1 | 3.2 | 19.5 | 50.4 | 93.2 | 123.2 | 47.8 |
| 34.1 to 36.0 | 2.4 | 15.7 | 37.6 | 69.4 | 103.5 | 37.7 |
| 36.0 to 37.9 | 1.4 | 8.1 | 20.5 | 36.5 | 55.5 | 19.5 |
| 37.9 to 39.8 | 1.3 | 7.3 | 19.7 | 34.4 | 51.8 | 18.9 |
| 39.8 to 41.6 | 1.4 | 9.9 | 25.7 | 44.1 | 64.3 | 24.4 |
| 41.6 to 43.5 | 1.2 | 8.0 | 20.6 | 37.1 | 52.5 | 19.2 |
| 43.5 to 45.4 | 0.5 | 3.6 | 9.4 | 16.5 | 24.4 | 9.1 |
| 45.4 to 47.3 | 1.6 | 10.3 | 26.3 | 44.6 | 67.2 | 25.0 |
| 47.3 to 49.2 | 1.0 | 5.2 | 15.2 | 22.9 | 37.3 | 13.0 |
| 49.2 to 51.1 | 0.3 | 2.4 | 6.0 | 10.9 | 15.3 | 5.3 |
| 51.1 to 53.0 | 0.0 | 0.2 | 0.3 | 0.7 | 0.7 | 0.3 |
| 53.0 to 54.9 | 1.0 | 6.1 | 15.5 | 27.0 | 38.9 | 13.9 |
| 54.9 to 56.8 | 0.4 | 2.8 | 8.5 | 13.8 | 22.6 | 7.8 |
| 56.8 to 58.7 | 0.2 | 2.3 | 6.2 | 10.7 | 16.0 | 6.1 |
| 58.7 to 60.6 | 0.9 | 4.7 | 12.3 | 19.7 | 34.6 | 10.5 |
| 60.6 to 62.5 | 0.4 | 2.1 | 5.9 | 8.3 | 15.6 | 5.2 |
| 62.5 to 64.4 | 1.2 | 5.2 | 13.7 | 21.2 | 37.1 | 12.7 |
| 64.4 to 66.3 | 0.7 | 3.2 | 8.3 | 13.9 | 21.5 | 7.1 |
| 66.3 to 68.2 | 1.5 | 5.9 | 15.5 | 27.3 | 42.7 | 13.0 |
| 68.2 to 70.0 | 0.6 | 1.8 | 5.1 | 9.1 | 14.4 | 4.2 |
| 70.0 to 71.9 | 0.0 | 0.0 | 0.1 | 0.4 | 0.2 | 0.1 |
| 71.9 to 73.8 | 1.2 | 3.3 | 9.0 | 16.2 | 27.2 | 8.7 |

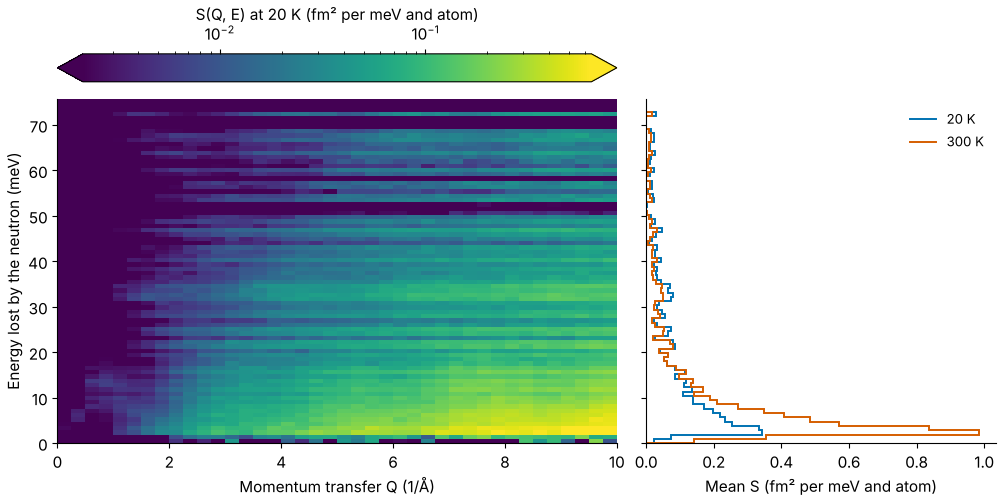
The coherent one-phonon scattering by a powder of S2 at 20 K (left, on a logarithmic scale), and its mean over Q from 2 to 10 1/Å at two temperatures (right). The speckle comes from sampling 100 vectors in each shell of Q.

These are the peaks of the mean spectrum at 20 K. A peak is a bin, 0.95 meV wide, that stands over three combined standard errors above the dip between it and any higher one. The search starts after the first bin that lies wholly above 0.1 THz, and at most the ten highest are listed.

| Energy (meV) | THz | S (fm² per meV and atom) | Standard error of S over ten batches of directions |
| --- | --- | --- | --- |
| 2.4 | 0.57 | 0.3424 | ±0.0112 |
| 11.8 | 2.86 | 0.1353 | ±0.0027 |
| 15.6 | 3.78 | 0.1154 | ±0.0023 |
| 19.4 | 4.69 | 0.0652 | ±0.0014 |
| 21.3 | 5.15 | 0.0851 | ±0.0019 |
| 25.1 | 6.07 | 0.0719 | ±0.0012 |
| 27.9 | 6.75 | 0.0548 | ±0.0010 |
| 32.7 | 7.90 | 0.0778 | ±0.0011 |
| 34.5 | 8.35 | 0.0702 | ±0.0011 |
| 46.9 | 11.33 | 0.0453 | ±0.0007 |

### Limits

As a test, six supercells were drawn from the harmonic phonons' own distribution of displacements, with zero-point motion. This is the rms force that the harmonic constants miss in them, as a share of the whole, at the first of 100, 300 and 600 K where it passes 40%. The test's supercell is smaller than the phonons', and has harmonic constants of its own. A large share need not shift an element's mean frequency much.

| T (K) | All atoms of S2 | F | Ga | Rh | Tl |
| --- | --- | --- | --- | --- | --- |
| 600 | 45% | 47% | 39% | 31% | 59% |

The bars cover the sampling alone. Incoherent scattering, absorption, scattering by several phonons and the modes' widths are left out, as is which Q and E an instrument can reach. In S2 45% of the rms force at 600 K isn't harmonic, so its values at that temperature and above are rough. No separate long-range electric term is added to the phonons, so the splitting of longitudinal from transverse optical modes is missing at Γ and rough near it. Neutrons are strongly absorbed by natural Rh, and that absorption is left out.

## Powder patterns and thermal motion of polymorph S2

DFT here is VASP in r²SCAN+rVV10.

The phonons here are calculated in the learned interatomic potential that was used for the structure search.

A powder pattern is how a laboratory would recognise the phase. The lines' places follow from the cell by Bragg's law, λ = 2d sin θ, and their strengths from the structure factor F = Σ f·exp(−2π² g·U·g)·exp(2πi g·r), summed over the atoms. Here g is the reciprocal vector of length 1/d, r an atom's place, U its tensor of mean square displacements, and f its scattering strength. For X-rays f starts at the atomic number and falls with sin θ/λ, and for neutrons it's a fixed length, which doesn't grow with the atomic number. Both come from standard tables for neutral, natural atoms. The wavelength is set to λ = 1.5406 Å (copper Kα₁) throughout.

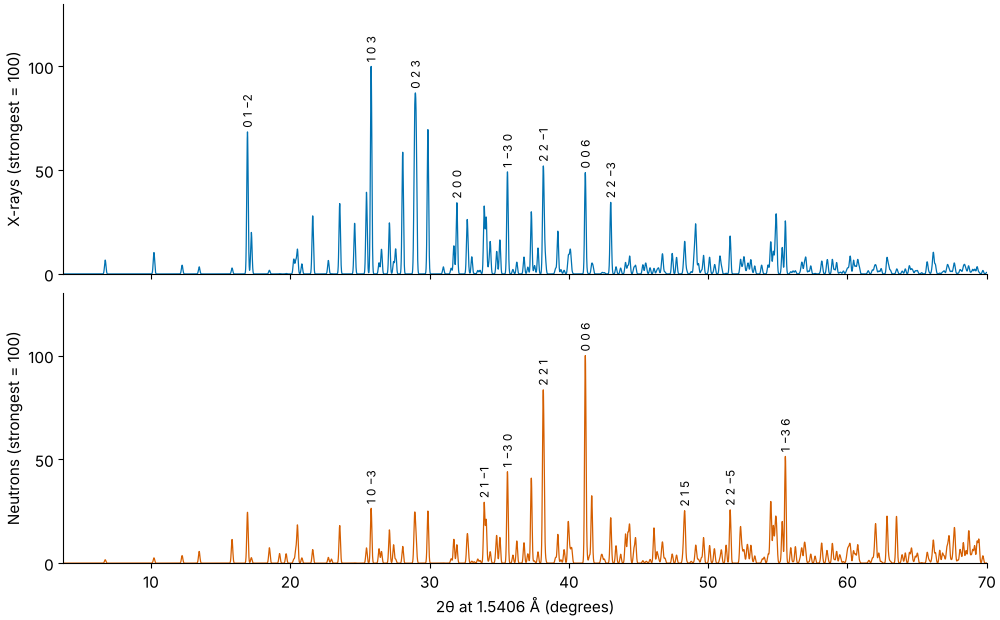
The calculated powder pattern of S2, for X-rays (top) and neutrons (bottom). Lines are given a full width of 0.12°, and some strong peaks are labelled, in the conventional cell of S2, by the reflection that adds the most at their top.

### Polymorph S2

DFT's static cell, in P1, has a = 5.542, b = 8.605 and c = 13.084 Å, with α = 90.0°, β = 90.0° and γ = 87.3°. The thermal strain comes from the learned potential's phonons in twelve strained cells. To first order it is the elastic compliance times Σ E·γ/V, where E is a mode's energy with its zero-point part, γ its Grüneisen tensor and V the volume. At 300 K that gives 1.06%, 0.62% and 0.44% along a, b and c. The cell then has a = 5.601, b = 8.658 and c = 13.142 Å, with α = 90.0°, β = 90.0° and γ = 87.6°, which is 2.2% larger in volume. The fractional coordinates are left as DFT's.

#### Thermal motion

An atom of mass m has U = Σ E·e·e*/(m·ω²), averaged over the mesh's wave vectors and summed over the branches, where E is a mode's energy with its zero-point part and e the atom's part of its eigenvector. These come from the learned potential's harmonic phonons, on a mesh of 12×8×4. A finite mesh misses a little of the longest waves' motion. At 300 K the distinct sites have the following, in Å², with B = 8π²U for the mean.

| Element and Wyckoff letter | x | y | z | Least U | Middle | Greatest | Mean U | B |
| --- | --- | --- | --- | --- | --- | --- | --- | --- |
| F a | 0.7833 | 0.6674 | 0.3979 | 0.0083 | 0.0138 | 0.0259 | 0.0160 | 1.26 |
| F a | 0.9629 | 0.3666 | 0.0845 | 0.0078 | 0.0145 | 0.0259 | 0.0161 | 1.27 |
| F a | 0.8784 | 0.7754 | 0.7410 | 0.0132 | 0.0146 | 0.0259 | 0.0179 | 1.41 |
| F a | 0.4776 | 0.1640 | 0.7411 | 0.0122 | 0.0143 | 0.0209 | 0.0158 | 1.25 |
| F a | 0.7834 | 0.6677 | 0.0835 | 0.0083 | 0.0138 | 0.0260 | 0.0160 | 1.27 |
| F a | 0.9635 | 0.3666 | 0.3970 | 0.0079 | 0.0144 | 0.0258 | 0.0161 | 1.27 |
| F a | 0.3983 | 0.8428 | 0.7408 | 0.0117 | 0.0136 | 0.0199 | 0.0151 | 1.19 |
| F a | 0.9536 | 0.0869 | 0.7415 | 0.0116 | 0.0142 | 0.0447 | 0.0235 | 1.86 |
| F a | 0.4960 | 0.4201 | 0.0525 | 0.0101 | 0.0163 | 0.0368 | 0.0210 | 1.66 |
| F a | 0.0562 | 0.5458 | 0.5516 | 0.0105 | 0.0150 | 0.0272 | 0.0176 | 1.39 |
| F a | 0.6538 | 0.9661 | 0.8832 | 0.0110 | 0.0302 | 0.0459 | 0.0290 | 2.29 |
| F a | 0.6552 | 0.9668 | 0.5991 | 0.0110 | 0.0301 | 0.0459 | 0.0290 | 2.29 |
| F a | 0.5789 | 0.6154 | 0.8970 | 0.0082 | 0.0140 | 0.0254 | 0.0159 | 1.25 |
| F a | 0.4964 | 0.4195 | 0.4290 | 0.0100 | 0.0163 | 0.0368 | 0.0210 | 1.66 |
| F a | 0.5982 | 0.8856 | 0.2409 | 0.0090 | 0.0236 | 0.0281 | 0.0203 | 1.60 |
| F a | 0.0108 | 0.1251 | 0.2410 | 0.0098 | 0.0181 | 0.0187 | 0.0155 | 1.23 |
| F a | 0.5787 | 0.6153 | 0.5842 | 0.0082 | 0.0140 | 0.0254 | 0.0158 | 1.25 |
| F a | 0.7648 | 0.3196 | 0.8978 | 0.0084 | 0.0119 | 0.0213 | 0.0139 | 1.10 |
| F a | 0.1141 | 0.8120 | 0.2408 | 0.0137 | 0.0288 | 0.0419 | 0.0282 | 2.22 |
| F a | 0.4874 | 0.1759 | 0.2411 | 0.0147 | 0.0196 | 0.0332 | 0.0225 | 1.78 |
| F a | 0.7652 | 0.3195 | 0.5837 | 0.0084 | 0.0119 | 0.0213 | 0.0139 | 1.10 |
| F a | 0.0564 | 0.5456 | 0.9299 | 0.0106 | 0.0149 | 0.0272 | 0.0176 | 1.39 |
| F a | 0.2920 | 0.9990 | 0.3859 | 0.0115 | 0.0226 | 0.0400 | 0.0247 | 1.95 |
| F a | 0.2923 | 0.9992 | 0.0961 | 0.0115 | 0.0226 | 0.0400 | 0.0247 | 1.95 |
| Ga a | 0.7692 | 0.4957 | 0.9929 | 0.0060 | 0.0105 | 0.0125 | 0.0097 | 0.76 |
| Ga a | 0.6758 | 0.9692 | 0.7412 | 0.0082 | 0.0107 | 0.0141 | 0.0110 | 0.87 |
| Ga a | 0.7694 | 0.4954 | 0.4885 | 0.0060 | 0.0105 | 0.0125 | 0.0096 | 0.76 |
| Ga a | 0.2946 | 0.9962 | 0.2410 | 0.0088 | 0.0102 | 0.0129 | 0.0106 | 0.84 |
| Rh a | 0.7818 | 0.6537 | 0.2407 | 0.0069 | 0.0078 | 0.0100 | 0.0082 | 0.65 |
| Rh a | 0.9666 | 0.3841 | 0.2407 | 0.0067 | 0.0084 | 0.0108 | 0.0086 | 0.68 |
| Rh a | 0.5755 | 0.6009 | 0.7406 | 0.0068 | 0.0074 | 0.0088 | 0.0077 | 0.61 |
| Rh a | 0.7791 | 0.3306 | 0.7408 | 0.0066 | 0.0069 | 0.0097 | 0.0077 | 0.61 |
| Tl a | 0.1715 | 0.8301 | 0.5648 | 0.0149 | 0.0248 | 0.0435 | 0.0277 | 2.19 |
| Tl a | 0.7657 | 0.0448 | 0.4013 | 0.0162 | 0.0177 | 0.0631 | 0.0323 | 2.55 |
| Tl a | 0.2827 | 0.2214 | 0.5434 | 0.0187 | 0.0261 | 0.0283 | 0.0244 | 1.92 |
| Tl a | 0.3816 | 0.5060 | 0.2407 | 0.0094 | 0.0107 | 0.0246 | 0.0149 | 1.18 |
| Tl a | 0.1721 | 0.8299 | 0.9170 | 0.0149 | 0.0249 | 0.0435 | 0.0277 | 2.19 |
| Tl a | 0.2821 | 0.2215 | 0.9384 | 0.0187 | 0.0262 | 0.0284 | 0.0244 | 1.93 |
| Tl a | 0.7658 | 0.0450 | 0.0804 | 0.0162 | 0.0177 | 0.0630 | 0.0323 | 2.55 |
| Tl a | 0.1690 | 0.4748 | 0.7407 | 0.0073 | 0.0102 | 0.0178 | 0.0118 | 0.93 |

| T (K) | Mean U of F | Mean U of Ga | Mean U of Rh | Mean U of Tl |
| --- | --- | --- | --- | --- |
| 0 | 0.0045 | 0.0016 | 0.0012 | 0.0019 |
| 100 | 0.0079 | 0.0038 | 0.0030 | 0.0083 |
| 200 | 0.0135 | 0.0070 | 0.0055 | 0.0164 |
| 300 | 0.0195 | 0.0102 | 0.0081 | 0.0244 |
| 400 | 0.0256 | 0.0135 | 0.0107 | 0.0326 |
| 600 | 0.0379 | 0.0202 | 0.0160 | 0.0488 |
| 900 | 0.0566 | 0.0302 | 0.0239 | 0.0732 |

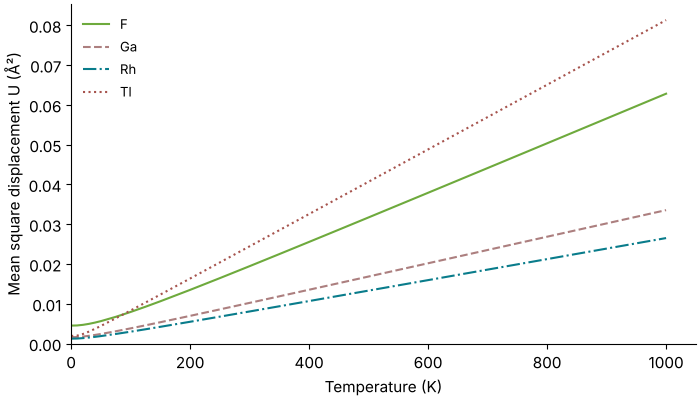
The harmonic mean square displacement along one direction in S2, averaged over directions and over each element's atoms. What remains at 0 K is zero-point motion.

#### The strongest X-ray line, worked through

For 1 0 3, d = 3.4496 Å, so 2θ = 25.81° and sin θ/λ = 0.1449 per Å. Each element's sum is over its atoms in the calculated cell of 40, and holds their phases and thermal factors.

| Element | f (electrons) | Sum, real part | Imaginary part |
| --- | --- | --- | --- |
| F | 7.64 | −2.487 | 1.179 |
| Ga | 26.96 | 1.847 | −0.476 |
| Rh | 39.31 | −0.080 | −1.874 |
| Tl | 73.32 | 5.020 | −0.030 |

Adding f times each sum gives |F| = 403.6 electrons. The line's strength is |F|² times the number of equivalent reflections, 2, times the Lorentz and polarisation factor (1 + cos²2θ)/(sin²θ·cos θ) = 37.2. Neutrons have the same form without the factor 1 + cos²2θ.

#### Lines

From 2θ = 3.1° to 70°, 450 distinct reflections reach 1% of the strongest for X-rays or for neutrons. These are the 150 strongest. Reflections that overlap are listed apart.

| h k l | d (Å) | 2θ (°) | Equivalents | X-ray F (electrons) | X-ray strength (strongest = 100) | Neutron F (fm) | Neutron strength (strongest = 100) |
| --- | --- | --- | --- | --- | --- | --- | --- |
| 0 0 1 | 13.1421 | 6.72 | 2 | 37.4 | 13.3 | 4.1 | 1.6 |
| 0 1 0 | 8.6503 | 10.22 | 2 | 70.8 | 20.6 | 7.7 | 2.5 |
| 0 0 2 | 6.5711 | 13.46 | 2 | 54.1 | 6.9 | 15.1 | 5.7 |
| 1 0 0 | 5.5961 | 15.82 | 2 | 58.2 | 5.7 | 25.2 | 11.4 |
| 0 1 2 | 5.2329 | 16.93 | 2 | 215.4 | 68.3 | 27.9 | 12.3 |
| 0 1 −2 | 5.2322 | 16.93 | 2 | 215.6 | 68.4 | 28.0 | 12.3 |
| 1 0 1 | 5.1488 | 17.21 | 2 | 118.5 | 20.0 | 9.3 | 1.3 |
| 1 0 −1 | 5.1486 | 17.21 | 2 | 118.5 | 20.0 | 9.3 | 1.3 |
| 1 1 0 | 4.7913 | 18.50 | 2 | 53.6 | 3.5 | 23.7 | 7.4 |
| 0 0 3 | 4.3807 | 20.25 | 2 | 117.6 | 14.1 | 13.0 | 1.9 |
| −1 1 1 | 4.3510 | 20.39 | 2 | 78.0 | 6.1 | 16.8 | 3.1 |
| 1 −1 1 | 4.3509 | 20.40 | 2 | 77.2 | 6.0 | 16.7 | 3.0 |
| 0 2 0 | 4.3252 | 20.52 | 2 | 153.1 | 23.2 | 41.0 | 18.2 |
| 0 2 1 | 4.1085 | 21.61 | 2 | 177.4 | 28.0 | 18.3 | 3.3 |
| 0 2 −1 | 4.1082 | 21.61 | 2 | 177.2 | 27.9 | 18.3 | 3.3 |
| 0 1 3 | 3.9083 | 22.73 | 2 | 90.0 | 6.5 | 12.6 | 1.4 |
| 0 1 −3 | 3.9079 | 22.74 | 2 | 90.0 | 6.5 | 12.5 | 1.4 |
| −1 1 2 | 3.7745 | 23.55 | 2 | 213.1 | 33.8 | 33.2 | 9.1 |
| 1 −1 2 | 3.7744 | 23.55 | 2 | 213.7 | 34.0 | 33.2 | 9.1 |
| 0 2 2 | 3.6130 | 24.62 | 2 | 189.9 | 24.4 | 2.7 | 0.1 |
| 0 2 −2 | 3.6126 | 24.62 | 2 | 189.5 | 24.3 | 2.6 | 0.1 |
| 1 2 0 | 3.4940 | 25.47 | 2 | 353.1 | 78.6 | 32.2 | 7.4 |
| 1 0 3 | 3.4496 | 25.81 | 2 | 403.6 | 100.0 | 43.7 | 13.3 |
| 1 0 −3 | 3.4494 | 25.81 | 2 | 403.3 | 99.8 | 43.8 | 13.3 |
| 1 −2 0 | 3.3546 | 26.55 | 2 | 202.7 | 23.7 | 29.3 | 5.6 |
| 0 0 4 | 3.2855 | 27.12 | 2 | 298.2 | 49.2 | 50.5 | 16.1 |
| 1 −2 1 | 3.2503 | 27.42 | 2 | 104.6 | 5.9 | 26.9 | 4.5 |
| 1 1 3 | 3.2333 | 27.57 | 2 | 150.1 | 12.0 | 12.4 | 0.9 |
| 1 1 −3 | 3.2329 | 27.57 | 2 | 150.0 | 12.0 | 12.5 | 1.0 |
| −1 1 3 | 3.1760 | 28.07 | 2 | 337.8 | 58.6 | 26.2 | 4.0 |
| 1 −1 3 | 3.1759 | 28.07 | 2 | 337.7 | 58.6 | 26.1 | 4.0 |
| 1 2 2 | 3.0852 | 28.92 | 2 | 333.5 | 53.6 | 41.1 | 9.4 |
| 1 2 −2 | 3.0848 | 28.92 | 2 | 333.7 | 53.7 | 41.0 | 9.4 |
| 0 2 3 | 3.0780 | 28.99 | 2 | 299.1 | 42.9 | 30.9 | 5.3 |
| 0 2 −3 | 3.0776 | 28.99 | 2 | 299.2 | 42.9 | 31.1 | 5.4 |
| 0 1 4 | 3.0716 | 29.05 | 2 | 312.5 | 46.6 | 23.4 | 3.0 |
| 0 1 −4 | 3.0713 | 29.05 | 2 | 311.5 | 46.3 | 23.2 | 3.0 |
| −1 2 2 | 2.9879 | 29.88 | 2 | 393.0 | 69.4 | 49.0 | 12.6 |
| 1 −2 2 | 2.9877 | 29.88 | 2 | 393.2 | 69.5 | 49.1 | 12.6 |
| 0 3 0 | 2.8834 | 30.99 | 2 | 128.3 | 6.8 | 3.9 | 0.1 |
| 0 3 1 | 2.8165 | 31.74 | 2 | 185.3 | 13.6 | 35.2 | 5.8 |
| 0 3 −1 | 2.8164 | 31.75 | 2 | 185.1 | 13.5 | 35.0 | 5.7 |
| 2 0 0 | 2.7980 | 31.96 | 2 | 419.6 | 68.5 | 43.9 | 8.9 |
| 2 0 1 | 2.7367 | 32.70 | 2 | 248.6 | 22.9 | 34.2 | 5.2 |
| 2 0 −1 | 2.7367 | 32.70 | 2 | 249.5 | 23.0 | 34.2 | 5.2 |
| 1 2 3 | 2.7317 | 32.76 | 2 | 130.6 | 6.3 | 27.6 | 3.4 |
| 1 2 −3 | 2.7314 | 32.76 | 2 | 131.4 | 6.4 | 27.7 | 3.4 |
| 1 1 4 | 2.7098 | 33.03 | 2 | 150.7 | 8.2 | 10.4 | 0.5 |
| 1 1 −4 | 2.7095 | 33.03 | 2 | 151.4 | 8.3 | 10.6 | 0.5 |
| 2 1 1 | 2.6407 | 33.92 | 2 | 280.1 | 26.8 | 57.8 | 13.8 |
| 2 1 −1 | 2.6406 | 33.92 | 2 | 279.6 | 26.7 | 57.9 | 13.9 |
| 2 −1 0 | 2.6300 | 34.06 | 2 | 359.5 | 43.8 | 67.9 | 18.9 |
| 0 0 5 | 2.6284 | 34.08 | 2 | 176.1 | 10.5 | 21.0 | 1.8 |
| 1 3 0 | 2.6082 | 34.36 | 2 | 302.8 | 30.5 | 36.8 | 5.5 |
| 2 0 2 | 2.5744 | 34.82 | 2 | 181.9 | 10.7 | 38.7 | 5.9 |
| 2 0 −2 | 2.5743 | 34.82 | 2 | 182.4 | 10.7 | 39.1 | 6.0 |
| 1 3 1 | 2.5584 | 35.05 | 2 | 226.8 | 16.4 | 40.0 | 6.2 |
| 1 3 −1 | 2.5583 | 35.05 | 2 | 226.9 | 16.4 | 39.9 | 6.2 |
| 1 −3 0 | 2.5204 | 35.59 | 2 | 563.7 | 97.8 | 108.0 | 44.2 |
| 2 −1 2 | 2.4417 | 36.78 | 2 | 168.4 | 8.1 | 37.2 | 4.9 |
| −2 1 2 | 2.4417 | 36.78 | 2 | 168.4 | 8.1 | 37.1 | 4.9 |
| 0 3 3 | 2.4087 | 37.30 | 2 | 328.3 | 29.9 | 76.9 | 20.6 |
| 0 3 −3 | 2.4084 | 37.31 | 2 | 328.4 | 29.9 | 76.9 | 20.6 |
| 1 0 5 | 2.3791 | 37.78 | 2 | 215.3 | 12.5 | 28.5 | 2.8 |
| 1 0 −5 | 2.3790 | 37.78 | 2 | 214.8 | 12.5 | 28.2 | 2.7 |
| 2 2 1 | 2.3569 | 38.15 | 2 | 392.0 | 40.6 | 96.1 | 30.8 |
| 2 2 −1 | 2.3568 | 38.15 | 2 | 391.1 | 40.4 | 95.7 | 30.6 |
| −1 3 2 | 2.3533 | 38.21 | 2 | 268.4 | 19.0 | 60.9 | 12.4 |
| 1 −3 2 | 2.3532 | 38.22 | 2 | 267.6 | 18.9 | 61.0 | 12.4 |
| −1 2 4 | 2.3473 | 38.31 | 2 | 159.9 | 6.7 | 16.6 | 0.9 |
| 1 −2 4 | 2.3472 | 38.32 | 2 | 160.9 | 6.8 | 16.4 | 0.9 |
| 2 1 3 | 2.2959 | 39.21 | 2 | 287.9 | 20.6 | 46.7 | 6.9 |
| 2 1 −3 | 2.2957 | 39.21 | 2 | 287.6 | 20.6 | 46.9 | 7.0 |
| 2 −1 3 | 2.2549 | 39.95 | 2 | 171.4 | 7.0 | 54.2 | 9.0 |
| −2 1 3 | 2.2549 | 39.95 | 2 | 171.5 | 7.0 | 54.2 | 9.0 |
| 0 2 5 | 2.2463 | 40.11 | 2 | 209.4 | 10.4 | 26.6 | 2.2 |
| 0 2 −5 | 2.2461 | 40.11 | 2 | 209.9 | 10.4 | 26.5 | 2.1 |
| 0 0 6 | 2.1904 | 41.18 | 2 | 660.7 | 97.3 | 185.4 | 100.0 |
| 0 3 4 | 2.1673 | 41.64 | 2 | 142.6 | 4.4 | 75.6 | 16.3 |
| 0 3 −4 | 2.1671 | 41.64 | 2 | 142.7 | 4.4 | 75.4 | 16.2 |
| 0 4 0 | 2.1626 | 41.73 | 2 | 174.9 | 6.6 | 14.3 | 0.6 |
| 2 2 3 | 2.1020 | 42.99 | 2 | 369.8 | 27.7 | 56.7 | 8.7 |
| 2 2 −3 | 2.1018 | 43.00 | 2 | 370.3 | 27.7 | 56.7 | 8.6 |
| 1 2 5 | 2.1006 | 43.03 | 2 | 197.8 | 7.9 | 31.6 | 2.7 |
| 1 2 −5 | 2.1003 | 43.03 | 2 | 196.7 | 7.8 | 31.6 | 2.7 |
| 1 4 0 | 2.0463 | 44.23 | 2 | 197.0 | 7.4 | 70.4 | 12.7 |
| −2 2 3 | 2.0402 | 44.36 | 2 | 200.6 | 7.6 | 55.1 | 7.7 |
| 2 −2 3 | 2.0402 | 44.37 | 2 | 200.4 | 7.6 | 55.0 | 7.7 |
| 1 4 1 | 2.0220 | 44.79 | 2 | 146.4 | 4.0 | 48.6 | 5.9 |
| 1 4 −1 | 2.0219 | 44.79 | 2 | 147.1 | 4.0 | 48.8 | 6.0 |
| 2 −3 0 | 1.9671 | 46.11 | 2 | 113.6 | 2.2 | 71.7 | 12.3 |
| 0 3 5 | 1.9426 | 46.72 | 2 | 226.7 | 8.6 | 43.5 | 4.4 |
| 0 3 −5 | 1.9424 | 46.73 | 2 | 227.0 | 8.6 | 43.5 | 4.4 |
| 2 0 5 | 1.9158 | 47.42 | 2 | 246.3 | 9.8 | 31.0 | 2.2 |
| 2 0 −5 | 1.9157 | 47.42 | 2 | 246.6 | 9.9 | 31.3 | 2.2 |
| −1 4 2 | 1.9040 | 47.73 | 2 | 222.7 | 7.9 | 29.3 | 1.9 |
| 1 −4 2 | 1.9039 | 47.73 | 2 | 224.0 | 8.0 | 29.6 | 2.0 |
| 2 1 5 | 1.8820 | 48.32 | 2 | 292.4 | 13.3 | 68.5 | 10.3 |
| 2 1 −5 | 1.8818 | 48.33 | 2 | 293.6 | 13.4 | 68.4 | 10.3 |
| 2 3 3 | 1.8580 | 48.99 | 2 | 203.6 | 6.3 | 8.5 | 0.2 |
| 2 3 −3 | 1.8578 | 48.99 | 2 | 202.8 | 6.2 | 8.5 | 0.2 |
| 1 4 3 | 1.8541 | 49.10 | 2 | 369.8 | 20.5 | 42.5 | 3.9 |
| 1 4 −3 | 1.8539 | 49.10 | 2 | 369.4 | 20.5 | 42.6 | 3.9 |
| −1 2 6 | 1.8341 | 49.67 | 2 | 217.4 | 6.9 | 51.6 | 5.6 |
| 1 −2 6 | 1.8340 | 49.67 | 2 | 214.2 | 6.7 | 51.1 | 5.5 |
| −1 3 5 | 1.8193 | 50.10 | 2 | 232.9 | 7.8 | 45.3 | 4.3 |
| 1 −3 5 | 1.8191 | 50.11 | 2 | 232.2 | 7.7 | 45.1 | 4.2 |
| 3 −1 0 | 1.8078 | 50.44 | 2 | 161.7 | 3.7 | 53.8 | 5.9 |
| −2 3 3 | 1.7945 | 50.84 | 2 | 239.7 | 8.0 | 16.0 | 0.5 |
| 2 −3 3 | 1.7945 | 50.84 | 2 | 240.3 | 8.0 | 16.2 | 0.5 |
| 2 2 5 | 1.7707 | 51.57 | 2 | 352.1 | 16.6 | 80.8 | 12.9 |
| 2 2 −5 | 1.7705 | 51.58 | 2 | 350.4 | 16.5 | 80.7 | 12.9 |
| 2 4 0 | 1.7470 | 52.33 | 2 | 308.9 | 12.4 | 81.2 | 12.7 |
| 3 2 0 | 1.7396 | 52.56 | 2 | 269.6 | 9.3 | 35.9 | 2.5 |
| 0 5 0 | 1.7301 | 52.88 | 2 | 254.4 | 8.2 | 37.8 | 2.7 |
| 2 −1 6 | 1.6831 | 54.47 | 2 | 296.5 | 10.4 | 73.3 | 9.7 |
| −2 1 6 | 1.6831 | 54.47 | 2 | 296.1 | 10.4 | 73.5 | 9.8 |
| 3 2 2 | 1.6818 | 54.52 | 2 | 240.7 | 6.8 | 61.9 | 6.9 |
| 3 2 −2 | 1.6817 | 54.52 | 2 | 240.9 | 6.9 | 61.7 | 6.9 |
| 1 3 6 | 1.6775 | 54.67 | 2 | 279.3 | 9.2 | 52.6 | 5.0 |
| 2 −4 0 | 1.6773 | 54.68 | 2 | 158.2 | 2.9 | 66.0 | 7.8 |
| 1 3 −6 | 1.6772 | 54.68 | 2 | 279.0 | 9.1 | 52.5 | 5.0 |
| −3 2 1 | 1.6735 | 54.81 | 2 | 260.1 | 7.9 | 52.3 | 4.9 |
| 3 −2 1 | 1.6735 | 54.81 | 2 | 260.4 | 7.9 | 52.5 | 4.9 |
| 3 −1 3 | 1.6711 | 54.90 | 2 | 447.7 | 23.3 | 56.4 | 5.7 |
| −3 1 3 | 1.6711 | 54.90 | 2 | 447.4 | 23.3 | 56.3 | 5.7 |
| 1 5 1 | 1.6595 | 55.31 | 2 | 333.9 | 12.7 | 75.6 | 10.1 |
| 1 5 −1 | 1.6594 | 55.32 | 2 | 333.5 | 12.7 | 75.5 | 10.0 |
| −1 3 6 | 1.6534 | 55.54 | 2 | 468.3 | 24.8 | 120.0 | 25.3 |
| 1 −3 6 | 1.6532 | 55.54 | 2 | 470.1 | 25.0 | 120.4 | 25.4 |
| 0 0 8 | 1.6428 | 55.93 | 2 | 138.5 | 2.1 | 65.6 | 7.5 |
| −2 4 3 | 1.5664 | 58.91 | 2 | 266.0 | 7.0 | 54.7 | 4.8 |
| 2 −4 3 | 1.5664 | 58.91 | 2 | 265.8 | 7.0 | 54.4 | 4.7 |
| 3 −3 0 | 1.5370 | 60.16 | 2 | 253.6 | 6.1 | 51.0 | 4.0 |
| 0 2 8 | 1.5358 | 60.21 | 2 | 262.4 | 6.5 | 42.0 | 2.7 |
| 0 2 −8 | 1.5357 | 60.21 | 2 | 262.5 | 6.5 | 42.2 | 2.8 |
| −1 5 3 | 1.5307 | 60.43 | 2 | 248.3 | 5.8 | 38.4 | 2.3 |
| 1 −5 3 | 1.5306 | 60.43 | 2 | 248.4 | 5.8 | 38.4 | 2.3 |
| 1 3 7 | 1.5238 | 60.73 | 2 | 267.4 | 6.6 | 53.4 | 4.4 |
| 1 3 −7 | 1.5236 | 60.74 | 2 | 268.0 | 6.6 | 53.8 | 4.4 |
| 1 4 6 | 1.4954 | 62.01 | 2 | 169.9 | 2.6 | 74.5 | 8.2 |
| 1 4 −6 | 1.4952 | 62.02 | 2 | 170.8 | 2.6 | 74.8 | 8.3 |
| 2 2 7 | 1.4778 | 62.83 | 2 | 298.9 | 7.7 | 88.4 | 11.4 |
| 2 2 −7 | 1.4776 | 62.84 | 2 | 297.9 | 7.6 | 87.8 | 11.2 |
| −2 3 6 | 1.4636 | 63.51 | 2 | 132.1 | 1.5 | 87.6 | 11.0 |
| 2 −3 6 | 1.4635 | 63.52 | 2 | 131.6 | 1.5 | 87.5 | 10.9 |
| 0 6 0 | 1.4417 | 64.59 | 2 | 226.3 | 4.1 | 70.6 | 7.0 |
| 1 5 5 | 1.4114 | 66.16 | 2 | 338.7 | 8.8 | 59.8 | 4.8 |
| 1 5 −5 | 1.4112 | 66.17 | 2 | 338.6 | 8.8 | 59.9 | 4.8 |
| 4 −1 0 | 1.3720 | 68.31 | 2 | 220.9 | 3.5 | 78.9 | 8.0 |

### Limits

As a test, six supercells were drawn from the harmonic phonons' own distribution of displacements, with zero-point motion. This is the rms force that the harmonic constants miss in them, as a share of the whole, at the first of 100, 300 and 600 K where it passes 40%. The test's supercell is smaller than the phonons', and has harmonic constants of its own. A large share need not shift an element's mean frequency much.

| T (K) | All atoms of S2 | F | Ga | Rh | Tl |
| --- | --- | --- | --- | --- | --- |
| 600 | 45% | 47% | 39% | 31% | 59% |

Texture, absorption, anomalous scattering and diffuse scattering are left out. Neutrons are strongly absorbed by natural Rh, and that absorption is left out. In S2 45% of the rms force at 600 K isn't harmonic, so its values at that temperature and above are rough. No separate long-range electric term is added to the phonons, so the splitting of longitudinal from transverse optical modes is missing at Γ and rough near it.



Further known sources of error: the mesh of k-points or wave vectors.

## Local structure and the atoms' vibrations of polymorph S2

The phonons here are calculated in the learned interatomic potential that was used for the structure search.

Total scattering and X-ray absorption fine structure see distances between atoms, blurred by vibration. Neighbours tend to move together, so the blur is less than their separate motions would give. For two atoms joined by the unit vector d, the mean square relative displacement is σ² = d·U₁·d + d·U₂·d − 2⟨(d·u₁)(d·u₂)⟩, where U is an atom's own mean square displacement and the last term is summed over all the phonons with their phases.

### Polymorph S2

The phonons are the learned potential's, from a supercell of 2800 atoms and a mesh of 12×8×4 wave vectors. Distances are those of its static structure, with no thermal expansion.

#### Near contacts

Each row is a set of contacts that symmetry makes equal, in the first shell of its two elements. Two elements are listed if their shortest distance is within 1.25 times the larger of their nearest-neighbour distances. A shell ends at the widest gap in their distances that begins within 1.35 times the shortest. σ² is in Å². The last column is the share of the two atoms' separate motion at 300 K that their moving together removes.

| Pair | Length (Å) | In the primitive cell | σ² at 20 K | σ² at 100 K | σ² at 200 K | σ² at 300 K | σ² at 450 K | σ² at 600 K | Correlation |
| --- | --- | --- | --- | --- | --- | --- | --- | --- | --- |
| Ga–F | 1.837 | 2 | 0.0022 | 0.0023 | 0.0024 | 0.0028 | 0.0035 | 0.0044 | 86% |
| Ga–F | 1.848 | 2 | 0.0023 | 0.0023 | 0.0025 | 0.0029 | 0.0037 | 0.0046 | 86% |
| Ga–F | 1.850 | 2 | 0.0023 | 0.0024 | 0.0026 | 0.0030 | 0.0038 | 0.0048 | 87% |
| Ga–F | 1.869 | 1 | 0.0024 | 0.0024 | 0.0027 | 0.0031 | 0.0040 | 0.0050 | 86% |
| Ga–F | 1.876 | 1 | 0.0024 | 0.0025 | 0.0027 | 0.0032 | 0.0041 | 0.0052 | 83% |
| Ga–F | 1.883 | 2 | 0.0026 | 0.0026 | 0.0029 | 0.0035 | 0.0045 | 0.0057 | 84% |
| Ga–F | 1.886 | 1 | 0.0025 | 0.0025 | 0.0029 | 0.0034 | 0.0044 | 0.0056 | 82% |
| Ga–F | 1.888 | 2 | 0.0025 | 0.0025 | 0.0028 | 0.0033 | 0.0043 | 0.0054 | 84% |
| Ga–F | 1.898 | 2 | 0.0025 | 0.0026 | 0.0029 | 0.0035 | 0.0046 | 0.0058 | 82% |
| Ga–F | 1.899 | 1 | 0.0028 | 0.0029 | 0.0033 | 0.0040 | 0.0053 | 0.0067 | 85% |
| Ga–F | 1.904 | 1 | 0.0028 | 0.0029 | 0.0033 | 0.0040 | 0.0054 | 0.0068 | 85% |
| Ga–F | 1.916 | 2 | 0.0027 | 0.0027 | 0.0031 | 0.0038 | 0.0050 | 0.0064 | 81% |
| Ga–F | 1.918 | 1 | 0.0028 | 0.0029 | 0.0033 | 0.0040 | 0.0053 | 0.0068 | 82% |
| Ga–F | 1.945 | 2 | 0.0028 | 0.0030 | 0.0035 | 0.0043 | 0.0058 | 0.0074 | 78% |
| Ga–F | 1.946 | 1 | 0.0032 | 0.0034 | 0.0041 | 0.0051 | 0.0070 | 0.0090 | 80% |
| Ga–F | 1.950 | 1 | 0.0033 | 0.0034 | 0.0041 | 0.0052 | 0.0070 | 0.0090 | 80% |
| Rh–F | 2.043 | 2 | 0.0023 | 0.0024 | 0.0027 | 0.0032 | 0.0041 | 0.0052 | 79% |
| Rh–F | 2.045 | 2 | 0.0024 | 0.0024 | 0.0027 | 0.0032 | 0.0042 | 0.0053 | 78% |
| Rh–F | 2.050 | 2 | 0.0024 | 0.0025 | 0.0028 | 0.0033 | 0.0043 | 0.0055 | 79% |
| Rh–F | 2.052 | 2 | 0.0024 | 0.0025 | 0.0028 | 0.0033 | 0.0044 | 0.0056 | 78% |
| Rh–F | 2.203 | 1 | 0.0028 | 0.0032 | 0.0041 | 0.0053 | 0.0073 | 0.0094 | 71% |
| Rh–F | 2.223 | 1 | 0.0034 | 0.0039 | 0.0052 | 0.0068 | 0.0096 | 0.0125 | 69% |
| Rh–F | 2.241 | 1 | 0.0039 | 0.0042 | 0.0056 | 0.0075 | 0.0106 | 0.0138 | 61% |
| Rh–F | 2.247 | 1 | 0.0038 | 0.0040 | 0.0052 | 0.0069 | 0.0097 | 0.0126 | 68% |
| Rh–F | 2.247 | 1 | 0.0038 | 0.0041 | 0.0054 | 0.0072 | 0.0101 | 0.0131 | 68% |
| Rh–F | 2.303 | 1 | 0.0044 | 0.0051 | 0.0072 | 0.0098 | 0.0140 | 0.0184 | 53% |
| Rh–F | 2.346 | 1 | 0.0043 | 0.0062 | 0.0097 | 0.0136 | 0.0198 | 0.0260 | 43% |
| Tl–F | 2.567 | 2 | 0.0046 | 0.0064 | 0.0101 | 0.0142 | 0.0207 | 0.0273 | 63% |
| Tl–F | 2.584 | 2 | 0.0050 | 0.0077 | 0.0126 | 0.0180 | 0.0264 | 0.0349 | 57% |
| Tl–F | 2.609 | 2 | 0.0046 | 0.0063 | 0.0099 | 0.0140 | 0.0204 | 0.0269 | 41% |
| Tl–F | 2.620 | 2 | 0.0048 | 0.0071 | 0.0116 | 0.0165 | 0.0241 | 0.0318 | 60% |
| Tl–F | 2.623 | 2 | 0.0049 | 0.0067 | 0.0106 | 0.0151 | 0.0220 | 0.0290 | 57% |
| Tl–F | 2.639 | 2 | 0.0048 | 0.0067 | 0.0108 | 0.0153 | 0.0224 | 0.0295 | 40% |
| Tl–F | 2.677 | 2 | 0.0059 | 0.0085 | 0.0141 | 0.0203 | 0.0298 | 0.0394 | 51% |
| Tl–F | 2.692 | 2 | 0.0061 | 0.0093 | 0.0157 | 0.0227 | 0.0334 | 0.0442 | 58% |
| Tl–F | 2.735 | 2 | 0.0043 | 0.0075 | 0.0127 | 0.0182 | 0.0268 | 0.0354 | 36% |
| Tl–F | 2.816 | 2 | 0.0083 | 0.0169 | 0.0308 | 0.0453 | 0.0673 | 0.0895 | 14% |
| Tl–F | 2.818 | 2 | 0.0065 | 0.0125 | 0.0222 | 0.0325 | 0.0481 | 0.0638 | 32% |
| Tl–F | 2.840 | 2 | 0.0056 | 0.0110 | 0.0195 | 0.0283 | 0.0419 | 0.0556 | 32% |
| Tl–F | 2.848 | 2 | 0.0059 | 0.0128 | 0.0230 | 0.0336 | 0.0498 | 0.0661 | 29% |
| Tl–F | 2.851 | 2 | 0.0055 | 0.0103 | 0.0180 | 0.0262 | 0.0387 | 0.0512 | 31% |
| Tl–F | 2.857 | 2 | 0.0066 | 0.0122 | 0.0216 | 0.0315 | 0.0467 | 0.0619 | 32% |
| Tl–F | 2.887 | 2 | 0.0075 | 0.0156 | 0.0283 | 0.0415 | 0.0617 | 0.0819 | 24% |
| Tl–F | 2.907 | 2 | 0.0065 | 0.0117 | 0.0206 | 0.0299 | 0.0443 | 0.0588 | 26% |
| Tl–F | 2.909 | 1 | 0.0068 | 0.0151 | 0.0275 | 0.0404 | 0.0600 | 0.0798 | 0% |
| Tl–F | 2.929 | 2 | 0.0067 | 0.0116 | 0.0201 | 0.0293 | 0.0433 | 0.0575 | 33% |
| Tl–F | 2.988 | 2 | 0.0101 | 0.0231 | 0.0432 | 0.0638 | 0.0951 | 0.1265 | 6% |
| Tl–F | 2.994 | 2 | 0.0068 | 0.0123 | 0.0216 | 0.0315 | 0.0466 | 0.0619 | 33% |
| Tl–F | 3.008 | 1 | 0.0090 | 0.0199 | 0.0369 | 0.0544 | 0.0810 | 0.1077 | −6% |
| Tl–F | 3.012 | 2 | 0.0079 | 0.0164 | 0.0299 | 0.0439 | 0.0652 | 0.0866 | 13% |
| Tl–F | 3.023 | 1 | 0.0056 | 0.0114 | 0.0203 | 0.0296 | 0.0438 | 0.0581 | 8% |
| Tl–F | 3.042 | 2 | 0.0107 | 0.0253 | 0.0475 | 0.0703 | 0.1048 | 0.1395 | −5% |
| Tl–F | 3.077 | 2 | 0.0085 | 0.0201 | 0.0373 | 0.0551 | 0.0820 | 0.1090 | 24% |
| Tl–F | 3.131 | 2 | 0.0115 | 0.0283 | 0.0535 | 0.0794 | 0.1184 | 0.1576 | 5% |
| Tl–F | 3.132 | 1 | 0.0053 | 0.0103 | 0.0181 | 0.0264 | 0.0389 | 0.0516 | 18% |
| Rh–Rh | 2.507 | 1 | 0.0014 | 0.0015 | 0.0021 | 0.0029 | 0.0042 | 0.0054 | 82% |
| Rh–Rh | 2.557 | 1 | 0.0014 | 0.0016 | 0.0023 | 0.0031 | 0.0045 | 0.0059 | 82% |
| Tl–Rh | 2.549 | 1 | 0.0011 | 0.0013 | 0.0019 | 0.0027 | 0.0038 | 0.0050 | 82% |
| Tl–Rh | 2.556 | 1 | 0.0012 | 0.0014 | 0.0020 | 0.0028 | 0.0041 | 0.0053 | 82% |
| Tl–Rh | 2.578 | 1 | 0.0013 | 0.0015 | 0.0023 | 0.0033 | 0.0047 | 0.0062 | 84% |
| Tl–Rh | 2.612 | 1 | 0.0014 | 0.0017 | 0.0026 | 0.0037 | 0.0054 | 0.0071 | 82% |

Where a shell is narrow, a measurement sees its thermal σ² and the static variance of its lengths added together. By kind, and split at any gap of over 0.2 Å, these are:

| Pair | Contacts in the primitive cell | Mean length (Å) | Static variance (Å²) | Thermal σ² at 20 K (Å²) | At 300 K | Range of lengths (Å) | Range of σ² at 300 K |
| --- | --- | --- | --- | --- | --- | --- | --- |
| Ga–F | 24 | 1.891 | 0.0012 | 0.0026 | 0.0036 | 1.837 to 1.950 | 0.0028 to 0.0052 |
| Rh–F | 15 | 2.146 | 0.0121 | 0.0030 | 0.0055 | 2.043 to 2.346 | 0.0032 to 0.0136 |
| Tl–F | 52 | 2.838 | 0.0284 | 0.0066 | 0.0335 | 2.567 to 3.132 | 0.0140 to 0.0794 |
| Rh–Rh | 2 | 2.532 | 0.0006 | 0.0014 | 0.0030 | 2.507 to 2.557 | 0.0029 to 0.0031 |
| Tl–Rh | 4 | 2.574 | 0.0006 | 0.0012 | 0.0031 | 2.549 to 2.612 | 0.0027 to 0.0037 |

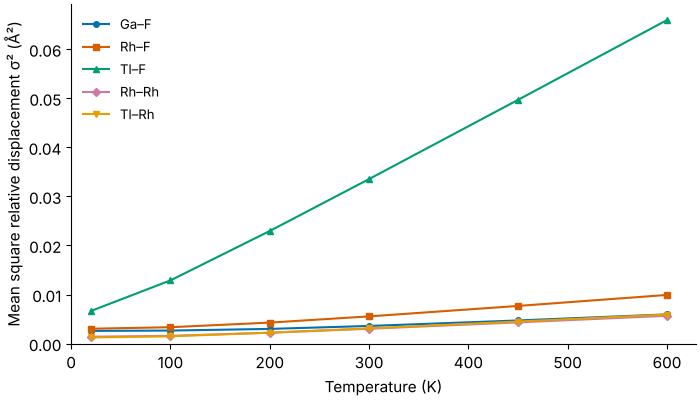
The mean σ² of each kind of near contact in S2. A stiff bond has a small value that rises slowly.

#### Pair distribution

Every pair within 13.5 Å adds a Gaussian of variance σ² at its distance. With ρᵢⱼ(r) the pairs of two elements per Å and per atom, each counted from both of its atoms, ρ the atoms per Å³ and w an element's weight, G(r) = Σ wᵢ·wⱼ·ρᵢⱼ(r)/(⟨w⟩²·r) − 4πr·ρ. Here ρ = 1/15.608. For X-rays w is taken as the atomic number, and for neutrons it is the natural element's scattering length in pymatgen's table. At 300 K, in 1/Å²:

| r (Å) | X-rays | neutrons |
| --- | --- | --- |
| 1.20 | −0.97 | −0.97 |
| 1.30 | −1.05 | −1.05 |
| 1.40 | −1.13 | −1.13 |
| 1.50 | −1.21 | −1.21 |
| 1.60 | −1.29 | −1.29 |
| 1.70 | −1.35 | −1.32 |
| 1.80 | −0.89 | 0.25 |
| 1.90 | −0.34 | 2.02 |
| 2.00 | −0.82 | 0.14 |
| 2.10 | −1.17 | −0.80 |
| 2.20 | −1.46 | −1.25 |
| 2.30 | −1.54 | −1.35 |
| 2.40 | −1.49 | −1.26 |
| 2.50 | 0.48 | 0.32 |
| 2.60 | 1.52 | 2.25 |
| 2.70 | −0.30 | 2.18 |
| 2.80 | −0.83 | 1.06 |
| 2.90 | −1.11 | 0.24 |
| 3.00 | −1.33 | −0.14 |
| 3.10 | −1.36 | −0.43 |
| 3.20 | −0.79 | −0.38 |
| 3.30 | 0.34 | −0.07 |
| 3.40 | 1.57 | 0.08 |
| 3.50 | 2.60 | 0.25 |
| 3.60 | 2.58 | 0.21 |
| 3.70 | 2.02 | 0.14 |
| 3.80 | 1.87 | 0.21 |
| 3.90 | 1.42 | −0.07 |
| 4.00 | 0.35 | −0.49 |
| 4.10 | −0.64 | −0.79 |
| 4.20 | −1.01 | −1.04 |
| 4.30 | −0.88 | −0.94 |
| 4.40 | −0.51 | −0.59 |
| 4.50 | −0.14 | −0.15 |
| 4.60 | 0.11 | 0.40 |
| 4.70 | −0.03 | 0.64 |
| 4.80 | −0.60 | 0.32 |
| 4.90 | −1.01 | −0.09 |
| 5.00 | −0.92 | −0.13 |
| 5.10 | −0.46 | 0.17 |
| 5.20 | −0.17 | 0.44 |
| 5.30 | −0.06 | 0.54 |
| 5.40 | 0.31 | 0.66 |
| 5.50 | 1.00 | 0.99 |
| 5.60 | 1.10 | 0.92 |
| 5.70 | 0.50 | 0.45 |
| 5.80 | 0.02 | 0.09 |
| 5.90 | −0.16 | −0.13 |
| 6.00 | −0.35 | −0.43 |
| 6.10 | −0.80 | −0.83 |
| 6.20 | −1.35 | −1.12 |
| 6.30 | −1.72 | −1.21 |
| 6.40 | −1.61 | −1.13 |
| 6.50 | −0.89 | −0.72 |
| 6.60 | 0.24 | −0.06 |
| 6.70 | 0.91 | 0.35 |
| 6.80 | 1.04 | 0.44 |
| 6.90 | 1.23 | 0.58 |
| 7.00 | 1.36 | 0.80 |
| 7.10 | 1.02 | 0.87 |
| 7.20 | 0.39 | 0.68 |
| 7.30 | 0.20 | 0.47 |
| 7.40 | 0.48 | 0.37 |
| 7.50 | 0.79 | 0.26 |
| 7.60 | 0.81 | 0.03 |
| 7.70 | 0.61 | −0.18 |
| 7.80 | 0.55 | −0.14 |
| 7.90 | 0.34 | −0.12 |
| 8.00 | −0.46 | −0.41 |

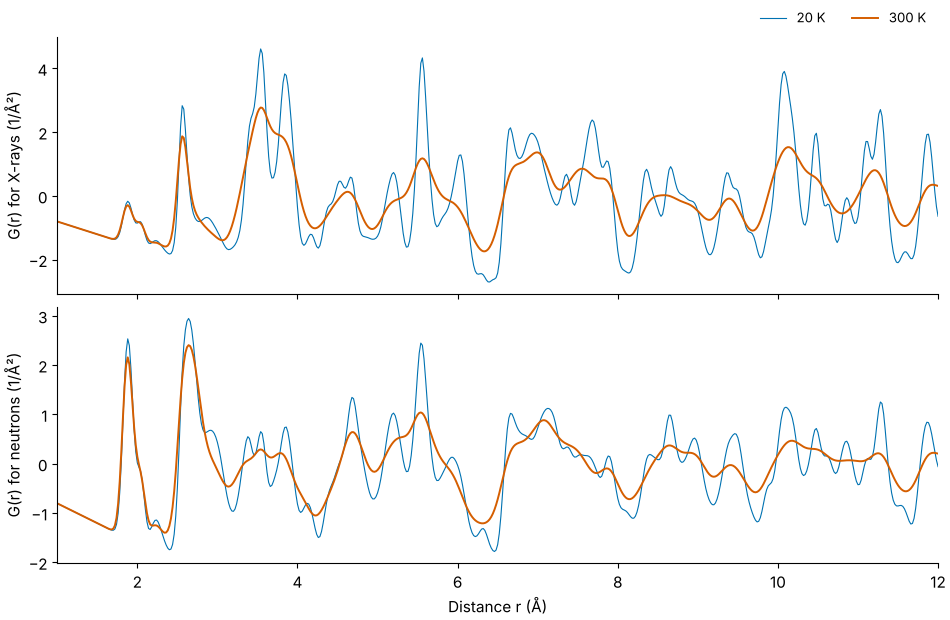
The reduced pair distribution function of S2 at 20 and 300 K, weighted for X-rays and for neutrons. The peaks' widths come from harmonic vibration alone, with no instrument's blur.

#### Kinetic energies and isotopes

An atom's kinetic energy K is half of its share of every mode's energy, and its mean force constant is its mass times its mean square angular frequency. K exceeds the classical 3kT/2 by an amount that, when hot, goes as the force constant over the mass, so among one element's sites the stiffest draws the heavy isotopes most. Modes too soft to count elsewhere are given their classical energy here. For a nominal isotope one unit heavier than the element's mean mass m, whether or not it has one, ln β = (K/kT − 3/2)/(m + 1), to first order in the mass. For the first site below at 300 K that is (47.526/25.852 − 1.5)/(19.00 + 1) = 16.92×10⁻³. Between two phases at equilibrium the difference of their 1000 ln β is the vibrational part of the fractionation, per thousand. In the heaviest elements the nucleus's size matters more.

| Element | Atoms | Nearest neighbour (Å) | K at 20 K (meV) | K at 300 K | K at 600 K | Force constant (N/m) | 1000 ln β at 300 K | At 600 K |
| --- | --- | --- | --- | --- | --- | --- | --- | --- |
| F | 2 | 1.888 | 29.801 | 47.526 | 82.172 | 142 | 16.92 | 4.46 |
| F | 2 | 1.916 | 30.049 | 47.538 | 82.171 | 142 | 16.94 | 4.46 |
| F | 1 | 1.946 | 24.228 | 44.351 | 80.431 | 88 | 10.78 | 2.78 |
| F | 1 | 1.950 | 25.569 | 44.867 | 80.701 | 96 | 11.78 | 3.04 |
| F | 1 | 1.918 | 28.098 | 46.058 | 81.340 | 116 | 14.08 | 3.66 |
| F | 1 | 1.869 | 26.911 | 46.111 | 81.400 | 118 | 14.18 | 3.72 |
| F | 2 | 1.837 | 26.634 | 46.191 | 81.471 | 120 | 14.34 | 3.79 |
| F | 2 | 1.848 | 26.909 | 46.108 | 81.414 | 118 | 14.18 | 3.73 |
| F | 2 | 1.850 | 24.318 | 45.444 | 81.075 | 108 | 12.89 | 3.40 |
| F | 2 | 1.898 | 30.206 | 47.703 | 82.269 | 145 | 17.26 | 4.56 |
| F | 1 | 1.886 | 27.485 | 46.422 | 81.582 | 124 | 14.78 | 3.89 |
| F | 1 | 1.876 | 28.854 | 46.734 | 81.729 | 128 | 15.39 | 4.04 |
| F | 2 | 1.945 | 29.737 | 47.181 | 81.966 | 135 | 16.25 | 4.26 |
| F | 1 | 1.899 | 22.361 | 44.126 | 80.340 | 85 | 10.34 | 2.69 |
| F | 1 | 1.904 | 23.616 | 44.528 | 80.548 | 91 | 11.12 | 2.89 |
| F | 2 | 1.883 | 24.410 | 44.999 | 80.807 | 99 | 12.03 | 3.14 |
| Ga | 2 | 1.837 | 24.022 | 44.972 | 80.803 | 365 | 3.39 | 0.89 |
| Ga | 1 | 1.850 | 23.580 | 44.883 | 80.755 | 360 | 3.34 | 0.87 |
| Ga | 1 | 1.876 | 24.116 | 44.971 | 80.789 | 363 | 3.39 | 0.88 |
| Rh | 1 | 2.052 | 18.130 | 42.232 | 79.332 | 293 | 1.29 | 0.33 |
| Rh | 1 | 2.045 | 17.395 | 42.017 | 79.221 | 274 | 1.21 | 0.31 |
| Rh | 1 | 2.043 | 18.613 | 42.416 | 79.428 | 309 | 1.35 | 0.35 |
| Rh | 1 | 2.050 | 18.911 | 42.510 | 79.475 | 316 | 1.39 | 0.36 |
| Tl | 2 | 2.567 | 5.096 | 39.032 | 77.684 | 41 | 0.05 | 0.01 |
| Tl | 2 | 2.623 | 5.280 | 39.056 | 77.696 | 45 | 0.05 | 0.01 |
| Tl | 2 | 2.584 | 4.952 | 39.003 | 77.669 | 37 | 0.04 | 0.01 |
| Tl | 1 | 2.578 | 7.830 | 39.506 | 77.923 | 119 | 0.14 | 0.03 |
| Tl | 1 | 2.549 | 8.773 | 39.681 | 78.012 | 148 | 0.17 | 0.04 |

### Limits

As a test, six supercells were drawn from the harmonic phonons' own distribution of displacements, with zero-point motion. This is the rms force that the harmonic constants miss in them, as a share of the whole, at the first of 100, 300 and 600 K where it passes 40%. The test's supercell is smaller than the phonons', and has harmonic constants of its own. A large share need not shift an element's mean frequency much.

| T (K) | All atoms of S2 | F | Ga | Rh | Tl |
| --- | --- | --- | --- | --- | --- |
| 600 | 45% | 47% | 39% | 31% | 59% |

The motion is harmonic, so the peaks are symmetric. These values have no error bar of their own. In S2 45% of the rms force at 600 K isn't harmonic, so its values at that temperature and above are rough. No separate long-range electric term is added to the phonons, so the splitting of longitudinal from transverse optical modes is missing at Γ and rough near it. The Tl–F shell has no clear end, as the next distance after 3.132 Å is 3.235 Å. Neutrons are strongly absorbed by natural Rh, and that absorption is left out.

## Carrier masses of Tl2GaRhF6 (S2)

The bands are VASP's, in r²SCAN, with a Hubbard U where the polymorph has one.

The values are those of state S2, which stands for the polymorph.

### The bands

The cell, in Å, is the one relaxed in r²SCAN+rVV10, with 40 atoms. Tensors below are in its Cartesian frame, directions in square brackets are the nearest short multiples of its vectors, within 8°, and k-points are fractions of its reciprocal vectors.

```
    5.5420     0.0029    -0.0002
    0.4016     8.5954    -0.0012
   -0.0002     0.0000    13.0841
```

The density was found in r²SCAN without spin–orbit coupling, in VASP, with plane waves to 500 eV on a 5×3×2 mesh. rVV10, which serves the forces, is left out.

VASP printed these iterations, with the energy, its change and the residuals:

```
       N       E                     dE             d eps       ncg     rms          rms(c)
DAV:   1    -0.722339105067E+03   -0.72234E+03   -0.89580E+00 11136   0.212E+01    0.572E+00
DAV:   2    -0.722195242563E+03    0.14386E+00   -0.37826E+00 11136   0.148E+01    0.594E+00
DAV:   3    -0.721951245180E+03    0.24400E+00   -0.11886E+00 12688   0.621E+00    0.307E+00
DAV:   4    -0.721920982205E+03    0.30263E-01   -0.17405E-01 13664   0.239E+00    0.215E+00
DAV:   5    -0.721921934485E+03   -0.95228E-03   -0.45983E-02 13624   0.104E+00    0.167E+00
DAV:   6    -0.721921749137E+03    0.18535E-03   -0.26238E-02 13672   0.109E+00    0.675E-01
DAV:   7    -0.721924156067E+03   -0.24069E-02   -0.37745E-02 12616   0.112E+00    0.718E-01
DAV:   8    -0.721918556885E+03    0.55992E-02   -0.12599E-02 12832   0.651E-01    0.335E-01
DAV:   9    -0.721918673332E+03   -0.11645E-03   -0.25883E-03 11208   0.169E-01    0.302E-01
DAV:  10    -0.721917934545E+03    0.73879E-03   -0.73537E-04  8104   0.131E-01    0.869E-02
DAV:  11    -0.721918192737E+03   -0.25819E-03   -0.21680E-04  6632   0.120E-01    0.119E-01
DAV:  12    -0.721917852741E+03    0.34000E-03   -0.71871E-05  5792   0.689E-02    0.491E-02
DAV:  13    -0.721918105480E+03   -0.25274E-03   -0.43053E-05  5688   0.694E-02    0.666E-02
DAV:  14    -0.721918018844E+03    0.86636E-04   -0.31700E-05  5600   0.345E-02    0.281E-02
DAV:  15    -0.721917997999E+03    0.20845E-04   -0.25702E-05  5408   0.358E-02    0.197E-02
DAV:  16    -0.721918026498E+03   -0.28499E-04   -0.21182E-05  5264   0.251E-02    0.356E-02
DAV:  17    -0.721917993408E+03    0.33089E-04   -0.18078E-05  5152   0.277E-02    0.219E-02
DAV:  18    -0.721917953521E+03    0.39887E-04   -0.16047E-05  5064   0.230E-02    0.604E-03
DAV:  19    -0.721917966436E+03   -0.12915E-04   -0.14670E-05  5008   0.240E-02    0.140E-02
DAV:  20    -0.721917953543E+03    0.12894E-04   -0.13692E-05  4992   0.197E-02    0.112E-02
DAV:  21    -0.721917958120E+03   -0.45773E-05   -0.12725E-05  4992   0.209E-02
   1 F= -.72191796E+03 E0= -.72191796E+03  d E =-.799329E-43
```

Transport needs the bands' slopes within a few kT of each edge, which a uniform mesh smooths over where a valley is narrow. So the levels were found on an 8×6×4 mesh. No band bends sharply enough near an edge to need a finer spacing there. The mesh has 100 distinct k-points. 9 valence and 4 conduction bands come within 1.2 eV of the edges, and BoltzTraP2 fitted each by a Fourier series that reaches 97 Å in real space. The density, the levels and the fit took 5581 s on 16 CPUs (AMD EPYC).

These are the levels in eV that VASP returned at those k-points, beginning with the nearest to either edge. V1 is the highest valence level and C1 the lowest conduction level.

| k | V3 | V2 | V1 | C1 | C2 | C3 |
| --- | --- | --- | --- | --- | --- | --- |
| (0.5, 0, 0) | 2.5217 | 2.6475 | 2.8151 | 3.5600 | 3.7352 | 4.3754 |
| (0, 0.5, 0) | 2.5383 | 2.7954 | 2.8246 | 3.8613 | 4.1439 | 4.3509 |
| (0.125, 0.5, 0) | 2.5324 | 2.7824 | 2.8245 | 3.8262 | 4.0778 | 4.3648 |
| (0.125, 0.333, 0) | 2.5377 | 2.7762 | 2.8244 | 3.8185 | 4.0676 | 4.3881 |
| (0.25, 0.333, 0) | 2.5239 | 2.7371 | 2.8242 | 3.7336 | 3.9247 | 4.4112 |
| (0.25, 0.5, 0) | 2.5229 | 2.7420 | 2.8242 | 3.7237 | 3.9726 | 4.3926 |
| (0.375, 0.5, 0) | 2.5203 | 2.6825 | 2.8242 | 3.6347 | 3.9253 | 4.4091 |
| (0.5, 0.5, 0) | 2.5191 | 2.6511 | 2.8242 | 3.6111 | 3.9165 | 4.4110 |
| (0, 0.333, 0) | 2.5381 | 2.7924 | 2.8238 | 3.8382 | 4.1407 | 4.3671 |
| (0, 0.5, 0.25) | 2.5382 | 2.7954 | 2.8234 | 3.9012 | 4.1023 | 4.3679 |
| (0.125, 0.5, 0.25) | 2.5324 | 2.7824 | 2.8232 | 3.8584 | 4.0477 | 4.3812 |
| (0.125, 0.5, −0.25) | 2.5324 | 2.7824 | 2.8232 | 3.8584 | 4.0477 | 4.3812 |
| (0.375, 0.333, 0) | 2.5210 | 2.6810 | 2.8232 | 3.6329 | 3.8586 | 4.4135 |
| (0.125, 0.333, 0.25) | 2.5377 | 2.7762 | 2.8231 | 3.8527 | 4.0329 | 4.4057 |
| (0.125, 0.333, −0.25) | 2.5377 | 2.7762 | 2.8231 | 3.8527 | 4.0329 | 4.4057 |
| (0.25, 0.5, 0.25) | 2.5230 | 2.7421 | 2.8228 | 3.7373 | 3.9660 | 4.4096 |
| (0.25, 0.5, −0.25) | 2.5230 | 2.7421 | 2.8228 | 3.7373 | 3.9660 | 4.4096 |
| (0.25, 0.333, 0.25) | 2.5239 | 2.7372 | 2.8227 | 3.7475 | 3.9182 | 4.4293 |
| (0.25, 0.333, −0.25) | 2.5239 | 2.7372 | 2.8227 | 3.7475 | 3.9182 | 4.4294 |
| (0, 0.333, 0.25) | 2.5381 | 2.7924 | 2.8226 | 3.8794 | 4.0935 | 4.3845 |
| (0, 0.333, −0.25) | 2.5381 | 2.7924 | 2.8226 | 3.8794 | 4.0935 | 4.3845 |
| (0.125, −0.333, 0) | 2.5280 | 2.7832 | 2.8226 | 3.7999 | 4.0766 | 4.3624 |
| (0.375, 0.5, 0.25) | 2.5204 | 2.6827 | 2.8226 | 3.6397 | 3.9261 | 4.4296 |
| (0.375, 0.5, −0.25) | 2.5204 | 2.6827 | 2.8226 | 3.6397 | 3.9261 | 4.4297 |
| (0.5, 0.5, 0.25) | 2.5192 | 2.6513 | 2.8226 | 3.6140 | 3.9179 | 4.4344 |
| (0.125, 0.167, 0) | 2.5393 | 2.7710 | 2.8224 | 3.7822 | 4.0572 | 4.4063 |
| (0, 0.167, 0) | 2.5379 | 2.7864 | 2.8223 | 3.7934 | 4.1378 | 4.3933 |
| (0, 0.5, 0.5) | 2.5383 | 2.7954 | 2.8222 | 3.9845 | 4.0172 | 4.3862 |
| (0.125, 0.5, 0.5) | 2.5324 | 2.7824 | 2.8219 | 3.9088 | 3.9994 | 4.3993 |
| (0.5, 0.333, 0) | 2.5198 | 2.6500 | 2.8219 | 3.6013 | 3.8667 | 4.4007 |
| (0.125, 0.333, 0.5) | 2.5377 | 2.7763 | 2.8218 | 3.9158 | 3.9693 | 4.4253 |
| (0.375, 0.333, 0.25) | 2.5212 | 2.6811 | 2.8216 | 3.6377 | 3.8620 | 4.4342 |
| (0.375, 0.333, −0.25) | 2.5212 | 2.6811 | 2.8216 | 3.6377 | 3.8620 | 4.4342 |
| (0, 0, 0) | 2.5379 | 2.7834 | 2.8214 | 3.7716 | 4.1375 | 4.4038 |
| (0.25, 0.333, 0.5) | 2.5242 | 2.7372 | 2.8214 | 3.7628 | 3.9101 | 4.4495 |
| (0.25, 0.5, 0.5) | 2.5231 | 2.7422 | 2.8214 | 3.7518 | 3.9584 | 4.4276 |
| (0, 0.333, 0.5) | 2.5382 | 2.7924 | 2.8213 | 3.9712 | 3.9955 | 4.4038 |
| (0.125, −0.333, 0.25) | 2.5280 | 2.7833 | 2.8213 | 3.8330 | 4.0423 | 4.3793 |
| (0.125, −0.333, −0.25) | 2.5280 | 2.7833 | 2.8213 | 3.8330 | 4.0422 | 4.3792 |
| (0.25, −0.333, 0) | 2.5236 | 2.7428 | 2.8213 | 3.7028 | 3.9781 | 4.3709 |
| (0.125, 0.167, 0.25) | 2.5393 | 2.7710 | 2.8211 | 3.8182 | 4.0134 | 4.4254 |
| (0.125, 0.167, −0.25) | 2.5393 | 2.7710 | 2.8211 | 3.8183 | 4.0133 | 4.4254 |
| (0.25, 0.167, 0) | 2.5251 | 2.7335 | 2.8211 | 3.7171 | 3.8835 | 4.4092 |
| (0.375, 0.5, 0.5) | 2.5204 | 2.6829 | 2.8210 | 3.6447 | 3.9269 | 4.4514 |
| (0.375, −0.333, 0) | 2.5209 | 2.6812 | 2.8210 | 3.6231 | 3.9114 | 4.3859 |
| (0.5, 0.5, 0.5) | 2.5193 | 2.6515 | 2.8210 | 3.6168 | 3.9191 | 4.4597 |
| (0, 0.167, 0.25) | 2.5380 | 2.7864 | 2.8209 | 3.8361 | 4.0767 | 4.4121 |
| (0, 0.167, −0.25) | 2.5380 | 2.7864 | 2.8209 | 3.8361 | 4.0768 | 4.4121 |
| (0.125, 0, 0) | 2.5346 | 2.7717 | 2.8206 | 3.7587 | 4.0561 | 4.4000 |
| (0.125, −0.167, 0) | 2.5286 | 2.7777 | 2.8206 | 3.7683 | 4.0659 | 4.3792 |
| (0.5, 0.333, 0.25) | 2.5201 | 2.6502 | 2.8203 | 3.6041 | 3.8698 | 4.4225 |
| (0.5, 0.333, −0.25) | 2.5201 | 2.6502 | 2.8203 | 3.6041 | 3.8698 | 4.4225 |
| (0, 0, 0.25) | 2.5380 | 2.7834 | 2.8201 | 3.8145 | 4.0678 | 4.4234 |
| (0.375, 0.333, 0.5) | 2.5215 | 2.6813 | 2.8201 | 3.6424 | 3.8653 | 4.4573 |
| (0.125, −0.333, 0.5) | 2.5280 | 2.7833 | 2.8200 | 3.8845 | 3.9895 | 4.3975 |
| (0.25, −0.333, 0.25) | 2.5239 | 2.7430 | 2.8199 | 3.7164 | 3.9693 | 4.3877 |
| (0.25, −0.333, −0.25) | 2.5239 | 2.7430 | 2.8199 | 3.7165 | 3.9692 | 4.3877 |
| (0.125, 0.167, 0.5) | 2.5393 | 2.7710 | 2.8198 | 3.8943 | 3.9298 | 4.4468 |
| (0.25, 0.167, 0.25) | 2.5257 | 2.7335 | 2.8198 | 3.7320 | 3.8741 | 4.4287 |
| (0.25, 0.167, −0.25) | 2.5257 | 2.7335 | 2.8198 | 3.7320 | 3.8741 | 4.4288 |
| (0.5, 0, 0.25) | 2.5224 | 2.6476 | 2.8134 | 3.5652 | 3.7361 | 4.3966 |
| (0, 0.167, 0.5) | 2.5380 | 2.7864 | 2.8196 | 3.9400 | 3.9557 | 4.4331 |
| (0.375, −0.333, 0.25) | 2.5212 | 2.6815 | 2.8194 | 3.6273 | 3.9123 | 4.4052 |
| (0.375, −0.333, −0.25) | 2.5212 | 2.6815 | 2.8194 | 3.6273 | 3.9123 | 4.4052 |
| (0.125, −0.167, 0.25) | 2.5287 | 2.7779 | 2.8193 | 3.8033 | 4.0220 | 4.3973 |
| (0.125, −0.167, −0.25) | 2.5287 | 2.7778 | 2.8193 | 3.8034 | 4.0219 | 4.3973 |
| (0.125, 0, 0.25) | 2.5347 | 2.7717 | 2.8192 | 3.7946 | 4.0070 | 4.4192 |
| (0.125, 0, −0.25) | 2.5347 | 2.7717 | 2.8192 | 3.7947 | 4.0068 | 4.4192 |
| (0.375, 0.167, 0) | 2.5223 | 2.6786 | 2.8191 | 3.6134 | 3.7847 | 4.3979 |
| (0, 0, 0.5) | 2.5381 | 2.7833 | 2.8188 | 3.9215 | 3.9367 | 4.4452 |
| (0.5, 0.333, 0.5) | 2.5204 | 2.6504 | 2.8186 | 3.6068 | 3.8728 | 4.4466 |
| (0.25, −0.333, 0.5) | 2.5241 | 2.7432 | 2.8184 | 3.7312 | 3.9592 | 4.4054 |
| (0.25, −0.167, 0) | 2.5250 | 2.7389 | 2.8184 | 3.6903 | 3.9355 | 4.3693 |
| (0.25, 0, 0) | 2.5257 | 2.7344 | 2.8183 | 3.6951 | 3.8884 | 4.3886 |
| (0.25, 0.167, 0.5) | 2.5261 | 2.7335 | 2.8183 | 3.7497 | 3.8618 | 4.4509 |
| (0.125, 0, 0.5) | 2.5348 | 2.7718 | 2.8179 | 3.8661 | 3.9230 | 4.4407 |
| (0.375, −0.333, 0.5) | 2.5215 | 2.6817 | 2.8179 | 3.6315 | 3.9132 | 4.4256 |
| (0.125, −0.167, 0.5) | 2.5287 | 2.7779 | 2.8178 | 3.8636 | 3.9528 | 4.4171 |
| (0.375, 0.167, 0.25) | 2.5228 | 2.6787 | 2.8175 | 3.6182 | 3.7878 | 4.4186 |
| (0.375, 0.167, −0.25) | 2.5228 | 2.6787 | 2.8175 | 3.6182 | 3.7878 | 4.4186 |
| (0.5, 0.167, 0) | 2.5211 | 2.6482 | 2.8174 | 3.5760 | 3.7766 | 4.3832 |
| (0.375, −0.167, 0) | 2.5222 | 2.6787 | 2.8170 | 3.6061 | 3.8335 | 4.3715 |
| (0.25, 0, 0.25) | 2.5263 | 2.7344 | 2.8169 | 3.7093 | 3.8775 | 4.4075 |
| (0.25, −0.167, 0.25) | 2.5255 | 2.7391 | 2.8169 | 3.7036 | 3.9252 | 4.3868 |
| (0.25, −0.167, −0.25) | 2.5255 | 2.7391 | 2.8169 | 3.7037 | 3.9251 | 4.3868 |
| (0.25, 0, −0.25) | 2.5263 | 2.7344 | 2.8168 | 3.7094 | 3.8774 | 4.4076 |
| (0.375, 0, 0) | 2.5228 | 2.6775 | 2.8160 | 3.5983 | 3.7729 | 4.3781 |
| (0.375, 0.167, 0.5) | 2.5234 | 2.6787 | 2.8159 | 3.6231 | 3.7908 | 4.4426 |
| (0.5, 0.167, 0.25) | 2.5217 | 2.6484 | 2.8157 | 3.5797 | 3.7793 | 4.4041 |
| (0.5, 0.167, −0.25) | 2.5217 | 2.6484 | 2.8157 | 3.5797 | 3.7794 | 4.4041 |
| (0.25, 0, 0.5) | 2.5270 | 2.7344 | 2.8154 | 3.7261 | 3.8640 | 4.4287 |
| (0.25, −0.167, 0.5) | 2.5260 | 2.7392 | 2.8153 | 3.7186 | 3.9132 | 4.4058 |
| (0.375, −0.167, 0.25) | 2.5228 | 2.6789 | 2.8153 | 3.6095 | 3.8358 | 4.3906 |
| (0.375, −0.167, −0.25) | 2.5228 | 2.6789 | 2.8153 | 3.6095 | 3.8358 | 4.3906 |
| (0.375, 0, 0.25) | 2.5236 | 2.6777 | 2.8144 | 3.6027 | 3.7750 | 4.3983 |
| (0.375, 0, −0.25) | 2.5236 | 2.6777 | 2.8144 | 3.6027 | 3.7750 | 4.3984 |
| (0.5, 0, 0.5) | 2.5233 | 2.6477 | 2.8118 | 3.5706 | 3.7367 | 4.4212 |
| (0.5, 0.167, 0.5) | 2.5224 | 2.6486 | 2.8140 | 3.5835 | 3.7819 | 4.4284 |
| (0.375, −0.167, 0.5) | 2.5235 | 2.6791 | 2.8137 | 3.6130 | 3.8378 | 4.4121 |
| (0.375, 0, 0.5) | 2.5244 | 2.6777 | 2.8128 | 3.6071 | 3.7769 | 4.4218 |

BoltzTraP2 returned 2.8248 eV for the valence band's top and 3.5601 eV for the conduction band's bottom. Their difference is a gap of 0.735 eV, against 0.727 eV in the run that relaxed the cell, which had rVV10 and other settings. A semilocal gap is too narrow, and a hybrid functional widens it by mixing in exact exchange. In separate runs in our DFT code, the dielectric-dependent hybrid of r²SCAN made this state's gap 2.013 eV wider than r²SCAN did, so for transport the two sides were moved that much further apart. That matters only for carriers that heat excites across it, and leaves the masses as they are.

A series can swing between its points, so 40 further k-points beside the edges were calculated and kept out of the fit:

| k | V1 calculated | V1 fitted | C1 calculated | C1 fitted |
| --- | --- | --- | --- | --- |
| (0.004, 0.488, −0.011) | 2.8246 | 2.8246 | 3.8613 | 3.8612 |
| (−0.02, 0.491, 0.028) | 2.8246 | 2.8246 | 3.8609 | 3.8605 |
| (−0.012, −0.468, −0.071) | 2.8245 | 2.8245 | 3.8637 | 3.8622 |
| (−0.051, −0.441, 0.057) | 2.8246 | 2.8246 | 3.8564 | 3.8553 |
| (0.129, 0.322, −0.011) | 2.8243 | 2.8243 | 3.8151 | 3.8150 |
| (0.105, 0.325, 0.028) | 2.8243 | 2.8243 | 3.8244 | 3.8241 |
| (0.113, 0.365, −0.071) | 2.8245 | 2.8245 | 3.8311 | 3.8303 |
| (0.074, 0.392, 0.057) | 2.8245 | 2.8245 | 3.8462 | 3.8452 |
| (0.129, 0.488, −0.011) | 2.8246 | 2.8246 | 3.8250 | 3.8249 |
| (0.105, 0.491, 0.028) | 2.8246 | 2.8246 | 3.8375 | 3.8375 |
| (0.113, −0.468, −0.071) | 2.8241 | 2.8242 | 3.8328 | 3.8325 |
| (0.074, −0.441, 0.057) | 2.8241 | 2.8241 | 3.8461 | 3.8454 |
| (0.254, 0.322, −0.011) | 2.8240 | 2.8240 | 3.7300 | 3.7301 |
| (0.23, 0.325, 0.028) | 2.8241 | 2.8242 | 3.7510 | 3.7503 |
| (0.238, 0.365, −0.071) | 2.8243 | 2.8244 | 3.7463 | 3.7458 |
| (0.199, 0.392, 0.057) | 2.8246 | 2.8246 | 3.7796 | 3.7781 |
| (0.254, 0.488, −0.011) | 2.8243 | 2.8243 | 3.7217 | 3.7218 |
| (0.23, 0.491, 0.028) | 2.8243 | 2.8243 | 3.7433 | 3.7428 |
| (0.238, −0.468, −0.071) | 2.8237 | 2.8237 | 3.7324 | 3.7322 |
| (0.199, −0.441, 0.057) | 2.8235 | 2.8235 | 3.7643 | 3.7636 |
| (−0.496, −0.012, −0.011) | 2.8152 | 2.8151 | 3.5601 | 3.5601 |
| (0.48, −0.009, 0.028) | 2.8151 | 2.8151 | 3.5611 | 3.5611 |
| (0.488, 0.032, −0.071) | 2.8151 | 2.8151 | 3.5615 | 3.5616 |
| (0.449, 0.059, 0.057) | 2.8157 | 2.8156 | 3.5686 | 3.5689 |
| (−0.496, −0.012, 0.239) | 2.8135 | 2.8135 | 3.5650 | 3.5650 |
| (0.48, −0.009, 0.278) | 2.8131 | 2.8131 | 3.5671 | 3.5670 |
| (0.488, 0.032, 0.179) | 2.8143 | 2.8142 | 3.5639 | 3.5640 |
| (0.449, 0.059, 0.307) | 2.8135 | 2.8135 | 3.5752 | 3.5750 |
| (−0.496, −0.012, 0.489) | 2.8118 | 2.8118 | 3.5707 | 3.5707 |
| (0.48, −0.009, −0.472) | 2.8118 | 2.8118 | 3.5714 | 3.5713 |
| (0.488, 0.032, 0.429) | 2.8120 | 2.8121 | 3.5710 | 3.5709 |
| (0.449, 0.059, −0.443) | 2.8125 | 2.8126 | 3.5783 | 3.5779 |
| (−0.496, 0.155, −0.011) | 2.8170 | 2.8171 | 3.5742 | 3.5742 |
| (0.48, 0.158, 0.028) | 2.8173 | 2.8174 | 3.5754 | 3.5755 |
| (0.488, 0.199, −0.071) | 2.8181 | 2.8182 | 3.5819 | 3.5818 |
| (0.449, 0.226, 0.057) | 2.8195 | 2.8195 | 3.5914 | 3.5911 |
| (−0.496, 0.155, 0.239) | 2.8155 | 2.8155 | 3.5777 | 3.5777 |
| (0.48, 0.158, 0.278) | 2.8154 | 2.8154 | 3.5801 | 3.5801 |
| (0.488, 0.199, 0.179) | 2.8174 | 2.8174 | 3.5836 | 3.5834 |
| (0.449, 0.226, 0.307) | 2.8174 | 2.8174 | 3.5962 | 3.5958 |

Over all the bands, weighted by how near each level is to its edge, the root mean square miss is 0.2 meV. The series doesn't overshoot the calculated edges.

### Valleys and band edges

A valley is a minimum of a band's distance from the gap. Minima with a barrier of under 15 meV between them count as one valley, which is placed at a point of symmetry if it holds one, and its depth is that of its lowest point. These lie within 0.3 eV of their edge. Copies are those that symmetry makes, less any that are joined in that way, and more copies or bands hold more carriers at the same energy.

| Carriers | k | Depth (eV) | Copies | Bands |
| --- | --- | --- | --- | --- |
| holes | (0, 0.5, 0) | 0.000 | 1 | 1 |
| holes | (0, 0.5, 0.5) | 0.029 | 1 | 1 |
| holes | (0, 0.5, 0) | 0.283 | 1 | 1 |
| holes | (0, 0, 0.5) | 0.294 | 1 | 1 |
| electrons | (0.5, 0, 0) | 0.000 | 1 | 1 |
| electrons | (0.5, 0, 0) | 0.175 | 1 | 1 |

The highest valence band is 0.01 eV wide among the calculated points, and the lowest conduction band 0.42 eV.

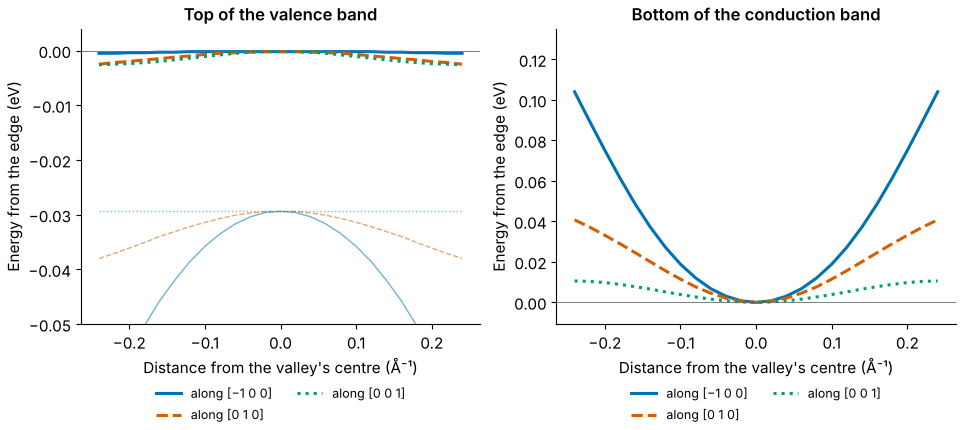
The interpolated bands of Tl2GaRhF6 (S2) near each edge, in r²SCAN, along the three principal axes of that side's conductivity. Thick lines are the band at the edge, and thin ones any of the next three that come into view. The two panels have their own scales.

The band at the holes' edge, in eV from that edge, through k = (0, 0.5, 0):

| Distance (Å⁻¹) | Along [−1 0 0] | Along [0 1 0] | Along [0 0 1] |
| --- | --- | --- | --- |
| −0.24 | −0.0005 | −0.0025 | −0.0026 |
| −0.22 | −0.0005 | −0.0022 | −0.0025 |
| −0.20 | −0.0004 | −0.0020 | −0.0024 |
| −0.18 | −0.0004 | −0.0017 | −0.0022 |
| −0.16 | −0.0003 | −0.0015 | −0.0020 |
| −0.14 | −0.0003 | −0.0012 | −0.0017 |
| −0.12 | −0.0002 | −0.0010 | −0.0014 |
| −0.10 | −0.0002 | −0.0007 | −0.0011 |
| −0.08 | −0.0002 | −0.0005 | −0.0008 |
| −0.06 | −0.0002 | −0.0004 | −0.0005 |
| −0.04 | −0.0002 | −0.0003 | −0.0003 |
| −0.02 | −0.0002 | −0.0002 | −0.0002 |
| 0.00 | −0.0002 | −0.0002 | −0.0002 |
| 0.02 | −0.0002 | −0.0002 | −0.0002 |
| 0.04 | −0.0002 | −0.0003 | −0.0003 |
| 0.06 | −0.0002 | −0.0004 | −0.0005 |
| 0.08 | −0.0002 | −0.0005 | −0.0008 |
| 0.10 | −0.0002 | −0.0007 | −0.0011 |
| 0.12 | −0.0002 | −0.0010 | −0.0014 |
| 0.14 | −0.0003 | −0.0012 | −0.0017 |
| 0.16 | −0.0003 | −0.0015 | −0.0020 |
| 0.18 | −0.0004 | −0.0017 | −0.0022 |
| 0.20 | −0.0004 | −0.0020 | −0.0024 |
| 0.22 | −0.0005 | −0.0022 | −0.0025 |
| 0.24 | −0.0005 | −0.0025 | −0.0026 |

Its rise is its mean move away from the gap at ±0.04 Å⁻¹, and a parabola has m/mₑ = 3.81 eV Å² × k² over that rise. These masses are the fitted series' at this one point, and the next section's average over all the warm carriers.

| Along | Rise (meV) | Mass (mₑ) |
| --- | --- | --- |
| [−1 0 0] | 0.00 | flat |
| [0 1 0] | 0.10 | flat |
| [0 0 1] | 0.10 | flat |

The band at the electrons' edge, in eV from that edge, through k = (0.5, 0, 0):

| Distance (Å⁻¹) | Along [−1 0 0] | Along [0 1 0] | Along [0 0 1] |
| --- | --- | --- | --- |
| −0.24 | 0.1040 | 0.0407 | 0.0105 |
| −0.22 | 0.0894 | 0.0371 | 0.0103 |
| −0.20 | 0.0751 | 0.0331 | 0.0097 |
| −0.18 | 0.0614 | 0.0289 | 0.0088 |
| −0.16 | 0.0486 | 0.0245 | 0.0077 |
| −0.14 | 0.0372 | 0.0200 | 0.0065 |
| −0.12 | 0.0272 | 0.0156 | 0.0051 |
| −0.10 | 0.0188 | 0.0114 | 0.0038 |
| −0.08 | 0.0120 | 0.0076 | 0.0026 |
| −0.06 | 0.0067 | 0.0045 | 0.0015 |
| −0.04 | 0.0030 | 0.0020 | 0.0007 |
| −0.02 | 0.0007 | 0.0005 | 0.0001 |
| 0.00 | −0.0001 | −0.0001 | −0.0001 |
| 0.02 | 0.0007 | 0.0005 | 0.0001 |
| 0.04 | 0.0030 | 0.0020 | 0.0007 |
| 0.06 | 0.0067 | 0.0045 | 0.0015 |
| 0.08 | 0.0120 | 0.0076 | 0.0026 |
| 0.10 | 0.0188 | 0.0114 | 0.0038 |
| 0.12 | 0.0272 | 0.0156 | 0.0051 |
| 0.14 | 0.0372 | 0.0200 | 0.0065 |
| 0.16 | 0.0486 | 0.0245 | 0.0077 |
| 0.18 | 0.0614 | 0.0289 | 0.0088 |
| 0.20 | 0.0751 | 0.0331 | 0.0097 |
| 0.22 | 0.0894 | 0.0371 | 0.0103 |
| 0.24 | 0.1040 | 0.0407 | 0.0105 |

Its rises and masses are found in the same way.

| Along | Rise (meV) | Mass (mₑ) |
| --- | --- | --- |
| [−1 0 0] | 3.10 | 2.0 |
| [0 1 0] | 2.10 | 2.9 |
| [0 0 1] | 0.80 | 7.6 |

### Effective masses

The mass that counts for conduction averages over every valley and band that the carriers occupy. With one time τ between collisions, σ = ne²τ/m, so the calculated σ/τ and n give the tensor 1/m without any knowledge of τ.

For holes at 300 K, BoltzTraP2 returned these densities and conductivities, with σ/τ in 10¹⁶ S/(m s):

| Fermi level into the band (eV) | Holes per cm³ | xx | xy | xz | yy | yz | zz |
| --- | --- | --- | --- | --- | --- | --- | --- |
| −0.320 | 1.24×10¹⁶ | 0.0005 | 0.0000 | 0.0000 | 0.0001 | 0.0000 | 0.0000 |
| −0.300 | 2.68×10¹⁶ | 0.0011 | 0.0000 | 0.0000 | 0.0002 | 0.0000 | 0.0001 |
| −0.280 | 5.80×10¹⁶ | 0.0025 | −0.0001 | 0.0000 | 0.0004 | 0.0000 | 0.0001 |
| −0.260 | 1.26×10¹⁷ | 0.0053 | −0.0001 | 0.0000 | 0.0009 | 0.0000 | 0.0003 |
| −0.240 | 2.73×10¹⁷ | 0.0116 | −0.0003 | 0.0000 | 0.0020 | 0.0000 | 0.0006 |
| −0.220 | 5.91×10¹⁷ | 0.0251 | −0.0006 | 0.0000 | 0.0043 | 0.0000 | 0.0014 |
| −0.200 | 1.28×10¹⁸ | 0.0544 | −0.0014 | 0.0000 | 0.0094 | 0.0000 | 0.0030 |
| −0.180 | 2.78×10¹⁸ | 0.1180 | −0.0030 | 0.0000 | 0.0203 | 0.0000 | 0.0065 |
| −0.160 | 6.01×10¹⁸ | 0.2557 | −0.0064 | 0.0000 | 0.0439 | 0.0000 | 0.0140 |
| −0.140 | 1.30×10¹⁹ | 0.5539 | −0.0138 | 0.0000 | 0.0949 | 0.0000 | 0.0303 |
| −0.120 | 2.81×10¹⁹ | 1.1991 | −0.0298 | 0.0000 | 0.2043 | 0.0000 | 0.0652 |
| −0.100 | 6.03×10¹⁹ | 2.5926 | −0.0640 | −0.0001 | 0.4364 | −0.0001 | 0.1386 |

Between those rows, the 1.0×10¹⁷ holes per cm³ of a net doping of 10¹⁷ have this σ/τ, in the same unit:

```
    0.004248    -0.000106     0.000000
   -0.000106     0.000731     0.000000
    0.000000     0.000000     0.000234
```

Dividing by ne²/mₑ = 0.2818, also in that unit, gives 1/m in 1/mₑ:

```
    0.01508    -0.00038     0.00000
   -0.00038     0.00260     0.00000
    0.00000     0.00000     0.00083
```

Its principal masses are over 30 along [1 0 0], over 30 along [0 1 0] and over 30 along [0 0 1]. The conductivity mass of grains side by side is their harmonic mean, 162 mₑ, which says only that the band is flat and its carriers are localised. The Fermi level lies 0.266 eV from the edge, inside the gap, where one parabolic band of free electrons would hold 8.55×10¹⁴ per cm³. The density-of-states mass is therefore (1.00×10¹⁷/8.55×10¹⁴)^(2/3) = 23.9 mₑ.

With four different tenths of the k-points left out of the fit, though never the two at the edges, the conductivity mass is 162.2, 162.3, 162.1 and 162.1. Its largest change, 0.11 mₑ, is taken as the error from the sampling.

For electrons at 300 K, BoltzTraP2 returned these densities and conductivities, with σ/τ in 10¹⁶ S/(m s):

| Fermi level into the band (eV) | Electrons per cm³ | xx | xy | xz | yy | yz | zz |
| --- | --- | --- | --- | --- | --- | --- | --- |
| −0.258 | 1.09×10¹⁶ | 0.0138 | −0.0004 | 0.0000 | 0.0029 | 0.0000 | 0.0003 |
| −0.238 | 2.35×10¹⁶ | 0.0299 | −0.0008 | 0.0000 | 0.0064 | 0.0000 | 0.0006 |
| −0.218 | 5.10×10¹⁶ | 0.0649 | −0.0017 | 0.0000 | 0.0138 | 0.0000 | 0.0012 |
| −0.198 | 1.11×10¹⁷ | 0.1407 | −0.0038 | 0.0000 | 0.0299 | 0.0000 | 0.0026 |
| −0.178 | 2.40×10¹⁷ | 0.3048 | −0.0082 | 0.0000 | 0.0649 | 0.0000 | 0.0056 |
| −0.158 | 5.19×10¹⁷ | 0.6605 | −0.0178 | 0.0000 | 0.1405 | 0.0000 | 0.0122 |
| −0.138 | 1.12×10¹⁸ | 1.4303 | −0.0385 | −0.0001 | 0.3040 | 0.0000 | 0.0263 |
| −0.118 | 2.43×10¹⁸ | 3.0938 | −0.0834 | −0.0001 | 0.6565 | −0.0001 | 0.0568 |
| −0.098 | 5.25×10¹⁸ | 6.6757 | −0.1800 | −0.0003 | 1.4116 | −0.0002 | 0.1220 |
| −0.078 | 1.13×10¹⁹ | 14.3296 | −0.3868 | −0.0006 | 3.0072 | −0.0004 | 0.2597 |
| −0.058 | 2.39×10¹⁹ | 30.4273 | −0.8233 | −0.0012 | 6.2839 | −0.0009 | 0.5416 |
| −0.038 | 4.98×10¹⁹ | 63.2250 | −1.7170 | −0.0024 | 12.6337 | −0.0017 | 1.0867 |
| −0.018 | 9.95×10¹⁹ | 126.2290 | −3.4386 | −0.0045 | 23.6402 | −0.0031 | 2.0408 |

Between those rows, the 1.0×10¹⁷ electrons per cm³ of a net doping of 10¹⁷ have this σ/τ, in the same unit:

```
    0.127275    -0.003428    -0.000005
   -0.003428     0.027086    -0.000004
   -0.000005    -0.000004     0.002344
```

Dividing by ne²/mₑ = 0.2818, also in that unit, gives 1/m in 1/mₑ:

```
    0.45166    -0.01216    -0.00002
   -0.01216     0.09612    -0.00001
   -0.00002    -0.00001     0.00832
```

Its principal masses are 2.2 along [1 0 0], 10 along [0 1 0] and over 30 along [0 0 1]. The conductivity mass of grains side by side is their harmonic mean, 5.39 mₑ. The Fermi level lies 0.201 eV from the edge, inside the gap, where one parabolic band of free electrons would hold 1.06×10¹⁶ per cm³. The density-of-states mass is therefore (1.00×10¹⁷/1.06×10¹⁶)^(2/3) = 4.47 mₑ.

With four different tenths of the k-points left out of the fit, though never the two at the edges, the conductivity mass is 5.387, 5.395, 5.368 and 5.405. Its largest change, 0.027 mₑ, is taken as the error from the sampling. BoltzTraP2's four fits and sums, for both carriers, took 11 s on 4 CPUs (AMD EPYC).

Hotter carriers reach further from the edge, where a band is no longer a parabola and other valleys begin:

| Carriers | T (K) | Lightest | Middle | Heaviest | Conductivity mass | Density-of-states mass |
| --- | --- | --- | --- | --- | --- | --- |
| holes | 300 | over 30 | over 30 | over 30 | over 30 | 23.9 |
| holes | 600 | over 30 | over 30 | over 30 | over 30 | 13.9 |
| holes | 900 | over 30 | over 30 | over 30 | over 30 | 10.2 |
| electrons | 300 | 2.21 | 10.4 | over 30 | 5.39 | 4.47 |
| electrons | 600 | 2.40 | 17.9 | over 30 | 6.16 | 3.85 |
| electrons | 900 | 2.75 | 19.1 | over 30 | 6.79 | 3.43 |

### The undoped crystal

A band holds carriers as N = 2(m kT/2πħ²)^(3/2) levels at its edge would, with m the density-of-states mass above. Heat then excites nᵢ = √(N_c N_v) exp(−E_g/2kT) of each kind. The gap is 0.735 + 2.013 = 2.748 eV, with the correction from the dielectric-dependent hybrid of r²SCAN, and is kept at its value for atoms at rest. Hybrids differ in how much exact exchange they mix in, and so in the gap. In the calculation of this polymorph's optics, HSE06 widens it by 1.885 − 0.725 = 1.160 eV. That would multiply nᵢ at 300 K by exp((2.013 − 1.160) eV/2kT), which is about 1.5×10⁷, and shows how uncertain nᵢ is.

| T (K) | N_c (per cm³) | N_v (per cm³) | E_g/2kT | nᵢ (per cm³) | Fermi level above the valence top (eV) |
| --- | --- | --- | --- | --- | --- |
| 300 | 2.37×10²⁰ | 2.93×10²¹ | 53.15 | 0.00686 | 1.407 |
| 600 | 5.35×10²⁰ | 3.68×10²¹ | 26.58 | 4.02×10⁹ | 1.424 |
| 900 | 8.30×10²⁰ | 4.25×10²¹ | 17.72 | 3.79×10¹³ | 1.438 |

### Limits

A mass's error bar is its largest change when a tenth of the k-points is left out of the fit. That covers the sampling alone, and not the functional or the model. Spin–orbit coupling is left out of S2, though heavy elements make up much of a band edge in the run that relaxed the cell, so that side's mass is uncertain. No Boltzmann mobility is given for holes. The holes' conductivity mass is over 3 electron masses, so they would go only about an atomic spacing between collisions, and band transport doesn't describe them. No Boltzmann mobility is given for electrons. The electrons' conductivity mass is over 3 electron masses, so they would go only about an atomic spacing between collisions, and band transport doesn't describe them. Whether the crystal can be doped is a question for its defects.

## Thermoelectric transport in Tl2GaRhF6 (S2)

The bands are VASP's, in r²SCAN, with a Hubbard U where the polymorph has one.

The values are those of state S2, which stands for the polymorph. The bands, and any rates of scattering, are those of the calculation of the carriers.

### From the bands alone

The Seebeck coefficient S is the mean entropy that a carrier takes with it, over its charge. It depends on how the time between collisions changes with energy, and not on its size, so with few carriers, all of one kind, the bands nearly settle it. Rigid bands are filled to each doping. Two simple models show how much it hangs on the scattering: one time for all carriers, and a rate in proportion to the density of states, as sound waves give. σ/τ is the conductivity for each second of that one time. A mean S is tr(σS)/tr σ, in which each direction counts by its conductivity, so off-diagonal terms can put it outside the three entries shown. The second model's rate can turn the sign of S, which is that model's doing and no prediction. Where heat excites about as many carriers as the doping gives, electrons and holes cancel in S, which then hangs on the gap and on the ratio of their times.

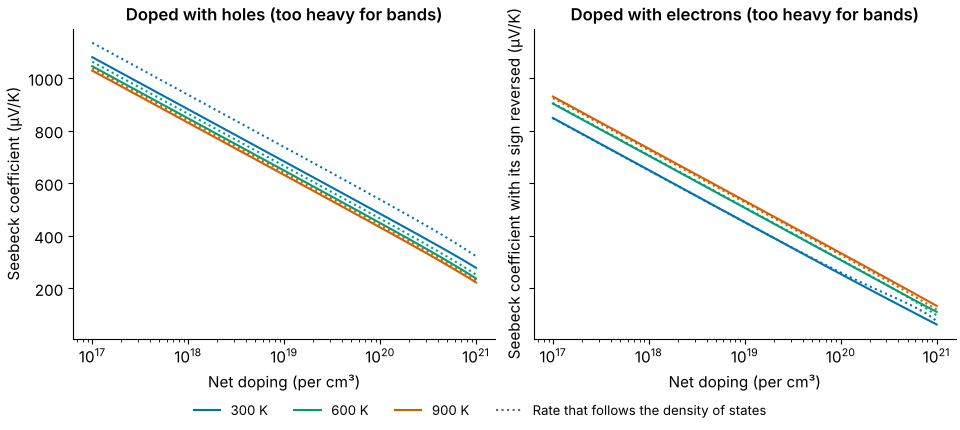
The Seebeck coefficient of Tl2GaRhF6 (S2) from its bands alone, for grains side by side. Solid lines give every carrier the same time between collisions, and dotted ones a rate of scattering in proportion to the density of states. Where the carriers are too heavy for bands, the values are only formal.

With holes, which are too heavy for band transport, so that these are formal values, BoltzTraP2's sums give the following, with S in μV/K:

| T (K) | Net doping per cm³ | Fermi level into the band (eV) | S xx | S yy | S zz | Mean S | Mean S in the second model | σ/τ (S/(m s)) |
| --- | --- | --- | --- | --- | --- | --- | --- | --- |
| 300 | 10¹⁷ | −0.266 | +1115 | +938 | +903 | +1080 | +1135 | 1.74×10¹³ |
| 300 | 3×10¹⁷ | −0.238 | +1020 | +843 | +808 | +986 | +1040 | 5.21×10¹³ |
| 300 | 10¹⁸ | −0.206 | +917 | +740 | +704 | +882 | +937 | 1.74×10¹⁴ |
| 300 | 3×10¹⁸ | −0.178 | +822 | +645 | +610 | +787 | +842 | 5.22×10¹⁴ |
| 300 | 10¹⁹ | −0.147 | +718 | +541 | +506 | +683 | +738 | 1.74×10¹⁵ |
| 300 | 3×10¹⁹ | −0.118 | +623 | +446 | +411 | +589 | +643 | 5.23×10¹⁵ |
| 300 | 10²⁰ | −0.087 | +518 | +342 | +305 | +484 | +538 | 1.76×10¹⁶ |
| 300 | 3×10²⁰ | −0.057 | +420 | +245 | +206 | +388 | +440 | 5.41×10¹⁶ |
| 300 | 10²¹ | −0.020 | +302 | +133 | +84 | +279 | +323 | 2.00×10¹⁷ |
| 600 | 10¹⁷ | −0.544 | +1053 | +957 | +915 | +1046 | +1063 | 2.70×10¹³ |
| 600 | 3×10¹⁷ | −0.487 | +958 | +862 | +820 | +951 | +968 | 8.09×10¹³ |
| 600 | 10¹⁸ | −0.424 | +854 | +758 | +716 | +847 | +864 | 2.70×10¹⁴ |
| 600 | 3×10¹⁸ | −0.368 | +760 | +663 | +621 | +752 | +770 | 8.09×10¹⁴ |
| 600 | 10¹⁹ | −0.305 | +656 | +560 | +518 | +649 | +666 | 2.70×10¹⁵ |
| 600 | 3×10¹⁹ | −0.248 | +561 | +465 | +423 | +554 | +571 | 8.10×10¹⁵ |
| 600 | 10²⁰ | −0.185 | +456 | +360 | +318 | +449 | +466 | 2.72×10¹⁶ |
| 600 | 3×10²⁰ | −0.126 | +358 | +264 | +219 | +352 | +368 | 8.28×10¹⁶ |
| 600 | 10²¹ | −0.055 | +243 | +153 | +101 | +238 | +253 | 2.91×10¹⁷ |
| 900 | 10¹⁷ | −0.827 | +1031 | +994 | +925 | +1029 | +1038 | 2.79×10¹³ |
| 900 | 3×10¹⁷ | −0.741 | +936 | +899 | +830 | +934 | +943 | 8.36×10¹³ |
| 900 | 10¹⁸ | −0.648 | +833 | +796 | +727 | +830 | +839 | 2.79×10¹⁴ |
| 900 | 3×10¹⁸ | −0.563 | +738 | +701 | +632 | +736 | +744 | 8.36×10¹⁴ |
| 900 | 10¹⁹ | −0.469 | +634 | +597 | +528 | +632 | +641 | 2.79×10¹⁵ |
| 900 | 3×10¹⁹ | −0.384 | +539 | +503 | +433 | +537 | +546 | 8.37×10¹⁵ |
| 900 | 10²⁰ | −0.289 | +435 | +399 | +328 | +432 | +441 | 2.80×10¹⁶ |
| 900 | 3×10²⁰ | −0.201 | +337 | +304 | +230 | +335 | +344 | 8.43×10¹⁶ |
| 900 | 10²¹ | −0.097 | +224 | +202 | +115 | +223 | +230 | 2.85×10¹⁷ |

With four different tenths of the k-points left out of the fit, the mean S at 300 K and 10¹⁹ holes per cm³ is +683.3, +683.4, +683.3 and +683.2.

With electrons, which are too heavy for band transport, so that these are formal values, BoltzTraP2's sums give the following, with S in μV/K:

| T (K) | Net doping per cm³ | Fermi level into the band (eV) | S xx | S yy | S zz | Mean S | Mean S in the second model | σ/τ (S/(m s)) |
| --- | --- | --- | --- | --- | --- | --- | --- | --- |
| 300 | 10¹⁷ | −0.201 | −863 | −784 | −824 | −849 | −848 | 5.22×10¹⁴ |
| 300 | 3×10¹⁷ | −0.172 | −768 | −689 | −729 | −754 | −753 | 1.57×10¹⁵ |
| 300 | 10¹⁸ | −0.141 | −665 | −585 | −626 | −650 | −649 | 5.22×10¹⁵ |
| 300 | 3×10¹⁸ | −0.113 | −570 | −490 | −531 | −556 | −555 | 1.57×10¹⁶ |
| 300 | 10¹⁹ | −0.081 | −466 | −386 | −429 | −452 | −452 | 5.21×10¹⁶ |
| 300 | 3×10¹⁹ | −0.052 | −372 | −291 | −338 | −358 | −359 | 1.55×10¹⁷ |
| 300 | 10²⁰ | −0.018 | −268 | −185 | −246 | −255 | −261 | 5.09×10¹⁷ |
| 300 | 3×10²⁰ | +0.019 | −173 | −85 | −190 | −162 | −179 | 1.46×10¹⁸ |
| 300 | 10²¹ | +0.090 | −62 | −50 | −215 | −63 | −76 | 4.34×10¹⁸ |
| 600 | 10¹⁷ | −0.444 | −901 | −886 | −1063 | −903 | −906 | 4.57×10¹⁴ |
| 600 | 3×10¹⁷ | −0.387 | −806 | −792 | −969 | −809 | −811 | 1.37×10¹⁵ |
| 600 | 10¹⁸ | −0.325 | −702 | −688 | −865 | −705 | −707 | 4.57×10¹⁵ |
| 600 | 3×10¹⁸ | −0.268 | −608 | −593 | −770 | −610 | −613 | 1.37×10¹⁶ |
| 600 | 10¹⁹ | −0.205 | −504 | −490 | −667 | −507 | −509 | 4.57×10¹⁶ |
| 600 | 3×10¹⁹ | −0.148 | −409 | −397 | −573 | −412 | −414 | 1.37×10¹⁷ |
| 600 | 10²⁰ | −0.082 | −304 | −297 | −473 | −308 | −310 | 4.52×10¹⁷ |
| 600 | 3×10²⁰ | −0.016 | −206 | −218 | −384 | −213 | −214 | 1.33×10¹⁸ |
| 600 | 10²¹ | +0.083 | −92 | −178 | −270 | −111 | −98 | 4.12×10¹⁸ |
| 900 | 10¹⁷ | −0.700 | −917 | −953 | −1069 | −930 | −924 | 4.15×10¹⁴ |
| 900 | 3×10¹⁷ | −0.615 | −822 | −859 | −974 | −836 | −830 | 1.24×10¹⁵ |
| 900 | 10¹⁸ | −0.521 | −719 | −755 | −871 | −732 | −726 | 4.15×10¹⁵ |
| 900 | 3×10¹⁸ | −0.436 | −624 | −660 | −776 | −637 | −631 | 1.24×10¹⁶ |
| 900 | 10¹⁹ | −0.342 | −520 | −557 | −672 | −534 | −527 | 4.14×10¹⁶ |
| 900 | 3×10¹⁹ | −0.256 | −425 | −463 | −577 | −439 | −433 | 1.24×10¹⁷ |
| 900 | 10²⁰ | −0.160 | −320 | −362 | −472 | −335 | −328 | 4.11×10¹⁷ |
| 900 | 3×10²⁰ | −0.065 | −223 | −273 | −373 | −239 | −231 | 1.21×10¹⁸ |
| 900 | 10²¹ | +0.063 | −110 | −181 | −247 | −134 | −119 | 3.77×10¹⁸ |

With four different tenths of the k-points left out of the fit, the mean S at 300 K and 10¹⁹ electrons per cm³ is −451.9, −452.0, −451.7 and −452.0.

### Limits

The error bar on a Seebeck coefficient from the bands alone is its largest change when a tenth of the k-points is left out of the fit. That covers the sampling alone, and not the functional or the model. Spin–orbit coupling is left out of S2, though heavy elements make up much of a band edge in the run that relaxed the cell, so that side's mass is uncertain. No power factor is given for holes. The holes' conductivity mass is over 3 electron masses, so they would go only about an atomic spacing between collisions, and band transport doesn't describe them. No power factor is given for electrons. The electrons' conductivity mass is over 3 electron masses, so they would go only about an atomic spacing between collisions, and band transport doesn't describe them. The holes are so heavy that they may hop, and the Seebeck coefficient of a band then doesn't apply. The electrons are so heavy that they may hop, and the Seebeck coefficient of a band then doesn't apply. The bands are taken as rigid, and as they are at 0 K. Whether the crystal can be doped so far, or survives these temperatures, isn't decided here.
